# Simulated properties of CsAl3HgH12, polymorph S35

The nominal charges in CsAl3HgH12 are Cs +1, Al +3, Hg +2 and H -1. A structure search gave the polymorphs and their orderings their names. “The learned potential” is the interatomic potential of that search. Our DFT code, like VASP, is a plane-wave DFT code. These logs supplement a report on the compound, whose other calculations supply the inputs that aren't derived here.

S35, an ordered state, as relaxed in r²SCAN+rVV10 with no U, in fractional coordinates:
P1; a 5.842, b 7.912, c 9.407, α 100.1, β 91.7, γ 91.1
Cs 0.022 0.786 0.087
Cs 0.475 0.287 0.082
Al 0.524 0.961 0.347
Al 0.523 0.593 0.464
Al 0.539 0.220 0.573
Al 0.013 0.462 0.348
Al 0.030 0.093 0.459
Al 0.029 0.724 0.573
Hg 0.127 0.433 0.797
Hg 0.917 0.095 0.857
H 0.520 0.937 0.168
H 0.475 0.906 0.869
H 0.836 0.210 0.564
H 0.365 0.883 0.827
H 0.535 0.186 0.381
H 0.017 0.497 0.535
H 0.823 0.967 0.355
H 0.511 0.739 0.341
H 0.225 0.977 0.350
H 0.043 0.944 0.571
H 0.240 0.215 0.557
H 0.030 0.752 0.750
H 0.005 0.439 0.169
H 0.675 0.558 0.869
H 0.326 0.708 0.567
H 0.732 0.719 0.560
H 0.025 0.687 0.381
H 0.528 0.994 0.534
H 0.313 0.470 0.358
H 0.014 0.239 0.339
H 0.715 0.475 0.352
H 0.540 0.441 0.575
H 0.587 0.619 0.901
H 0.545 0.239 0.750
Cs has 10 H at 2.87–3.44 Å; Al has 6 H at 1.64–1.78 Å; H–H contacts of 0.75 Å.
By those neighbours, the Cs polyhedra share corners and faces with one another and form sheets; the Al polyhedra share corners and edges with one another and form sheets; no two Hg share an anion. All the bonds between cations and anions together form isolated groups and a three-dimensional network.

A calculation below may use another cell or other axes, or relax the structure again.

## Charges and bonding of CsAl3HgH12 in polymorph S35

It is one ordered structure, in space group P1.

Bader's analysis divides space at the surfaces across which the electron density has no gradient, so that each nucleus has a basin. The basins were found in the density of all electrons, rebuilt from the projector-augmented waves, with the weights of Yu and Trinkle in critic2. The smooth valence density was then added up in them, since a grid can't resolve the cusps at the nuclei.

The cell has 34 atoms, and these vectors in Å, which fix the axes x, y and z and all fractional coordinates: a₁ = (5.8416, 0.0084, -0.0030); a₂ = (-0.1686, 7.9105, -0.0026); a₃ = (-0.2646, -1.6577, 9.2561). The density is that of r²SCAN+rVV10 in VASP at 600 eV, on a 3×2×2 mesh of k-points, and is tabulated on a grid of 100×144×160 points.

```
       N       E                     dE             d eps       ncg     rms          rms(c)
DAV:   1    -0.275661834054E+03   -0.27566E+03   -0.34716E+00  1560   0.101E+01    0.396E+00
DAV:   2    -0.275645197825E+03    0.16636E-01   -0.25376E-01  2088   0.295E+00    0.315E+00
DAV:   3    -0.275636228395E+03    0.89694E-02   -0.10936E-01  2032   0.227E+00    0.603E-01
DAV:   4    -0.275634895039E+03    0.13334E-02   -0.32115E-02  1944   0.128E+00    0.626E-01
DAV:   5    -0.275635105323E+03   -0.21028E-03   -0.23783E-03  2120   0.239E-01    0.303E-01
DAV:   6    -0.275635193375E+03   -0.88053E-04   -0.54854E-04  2128   0.194E-01    0.184E-01
DAV:   7    -0.275635310446E+03   -0.11707E-03   -0.13201E-04  1752   0.652E-02    0.437E-02
DAV:   8    -0.275635286268E+03    0.24178E-04   -0.35083E-05  1480   0.345E-02    0.253E-02
DAV:   9    -0.275635281822E+03    0.44462E-05   -0.11878E-05  1040   0.185E-02
   1 F= -.27563528E+03 E0= -.27563528E+03  d E =-.425859E-54
```

This is critic2's table, with the atoms in order of atomic number. Volumes are in bohr³, each of 0.14818 Å³. The last column has the valence electrons in each basin, and the columns cp, ncp and mult, which label the sites, aren't used. Nor are Pop and Lap, the sums of the whole density and its Laplacian, which the cusps spoil.

```
* Integrated atomic properties
# Integrable properties 1 to 4
# Id   cp   ncp   Name  Z   mult     Volume            Pop             Lap          electrons
  1    1    1      H    1   --   1.01608475E+02  1.75378072E+00 -3.33681092E-03  1.74683415E+00
  2    2    2      H    1   --   6.26151315E+01  1.05270933E+00  2.33010599E-03  1.05273435E+00
  3    3    3      H    1   --   6.27320466E+01  1.78577139E+00  2.01518223E+00  1.77562394E+00
  4    4    4      H    1   --   5.44159808E+01  9.71572433E-01 -7.52769388E-03  9.71455504E-01
  5    5    5      H    1   --   6.59802564E+01  1.79574798E+00 -3.66192895E-01  1.78596403E+00
  6    6    6      H    1   --   6.05923354E+01  1.78182289E+00  5.46569274E-02  1.77151493E+00
  7    7    7      H    1   --   6.55936356E+01  1.79142158E+00 -2.91938873E-03  1.78147318E+00
  8    8    8      H    1   --   8.38323019E+01  1.80117794E+00 -1.22029828E-01  1.79209768E+00
  9    9    9      H    1   --   6.55973476E+01  1.79186720E+00  6.14162969E-02  1.78230925E+00
  10   10   10     H    1   --   6.96222722E+01  1.79547057E+00 -8.18682250E-02  1.78555910E+00
  11   11   11     H    1   --   6.16289152E+01  1.77968818E+00  1.28484937E-01  1.76936197E+00
  12   12   12     H    1   --   7.84864395E+01  1.69946331E+00  8.26323227E-01  1.69198819E+00
  13   13   13     H    1   --   9.53784200E+01  1.74964790E+00  6.42776458E-01  1.74255957E+00
  14   14   14     H    1   --   5.38099669E+01  9.82589225E-01 -9.85063838E-03  9.82478682E-01
  15   15   15     H    1   --   7.12697244E+01  1.78044862E+00  2.47640579E-01  1.77016135E+00
  16   16   16     H    1   --   7.33676752E+01  1.78058677E+00  1.50881337E-01  1.77002769E+00
  17   17   17     H    1   --   6.51165689E+01  1.79572993E+00  5.89315555E-01  1.78583495E+00
  18   18   18     H    1   --   7.07347115E+01  1.78880512E+00  1.27670370E-02  1.77800093E+00
  19   19   19     H    1   --   6.55679743E+01  1.78879076E+00  1.97363494E-02  1.77925484E+00
  20   20   20     H    1   --   8.21285992E+01  1.80074460E+00 -5.26417921E-01  1.79145204E+00
  21   21   21     H    1   --   6.74000123E+01  1.79240862E+00  1.62748556E-01  1.78281926E+00
  22   22   22     H    1   --   7.43704612E+01  1.79415900E+00 -2.71243022E-01  1.78443439E+00
  23   23   23     H    1   --   6.61963388E+01  1.03836658E+00  3.84345612E-02  1.03836796E+00
  24   24   24     H    1   --   8.32798122E+01  1.70439422E+00  3.39710770E-01  1.69703784E+00
  25   25   25     Al   13  --   3.21799106E+01  1.04915252E+01  1.72917224E-02  6.98477680E-01
  26   26   26     Al   13  --   3.32448742E+01  1.05823305E+01  1.68219493E-02  7.05737053E-01
  27   27   27     Al   13  --   3.27024337E+01  1.06448607E+01 -1.08012410E-03  7.00685009E-01
  28   28   28     Al   13  --   3.23451014E+01  1.05358492E+01 -2.95835994E-01  7.01133774E-01
  29   29   29     Al   13  --   3.25941054E+01  1.06190882E+01 -5.38317028E-02  7.04598711E-01
  30   30   30     Al   13  --   3.25117943E+01  1.06015886E+01 -1.08924269E-01  7.00443435E-01
  31   31   31     Cs   55  --   2.55072759E+02  5.55750048E+01 -1.18537498E+00  8.17323947E+00
  32   32   32     Cs   55  --   2.56392942E+02  5.24444244E+01 -1.03359130E-01  8.16863859E+00
  33   33   33     Hg   80  --   2.27611838E+02  7.48439814E+01  6.63310036E-02  2.00032647E+01
  34   34   34     Hg   80  --   2.50296293E+02  7.86905979E+01 -2.25305697E+00  2.00344358E+01
------------------------------------------------------------------------------------------------
  Sum                            2.88627745E+03  3.64626416E+02 -6.35713704E-12  1.00000000E+02
```

critic2 took 10.0 s, reading the grids included, with 16 threads (AMD EPYC).

The basins hold 100.000 of the cell's 100 valence electrons, and fill 427.70 of its 427.70 Å³. An atom's charge is the valence count that the calculation gives it, less the electrons N in its basin. Its radius is that of a sphere of the basin's volume.

| Site | Atoms | Fractional position | Valence | N | Charge (e) | Volume (Å³) | Radius (Å) |
| --- | --- | --- | --- | --- | --- | --- | --- |
| Cs1 | 1 | 0.022 0.786 0.087 | 9 | 8.173 | +0.827 | 37.80 | 2.08 |
| Cs2 | 1 | 0.475 0.287 0.082 | 9 | 8.169 | +0.831 | 37.99 | 2.09 |
| Al1 | 1 | 0.524 0.961 0.347 | 3 | 0.699 | +2.301 | 4.77 | 1.04 |
| Al2 | 1 | 0.523 0.593 0.464 | 3 | 0.706 | +2.294 | 4.93 | 1.06 |
| Al3 | 1 | 0.539 0.220 0.573 | 3 | 0.701 | +2.299 | 4.85 | 1.05 |
| Al4 | 1 | 0.013 0.462 0.348 | 3 | 0.701 | +2.299 | 4.79 | 1.05 |
| Al5 | 1 | 0.030 0.093 0.459 | 3 | 0.705 | +2.295 | 4.83 | 1.05 |
| Al6 | 1 | 0.029 0.724 0.573 | 3 | 0.700 | +2.300 | 4.82 | 1.05 |
| Hg1 | 1 | 0.127 0.433 0.797 | 20 | 20.003 | -0.003 | 33.73 | 2.00 |
| Hg2 | 1 | 0.917 0.095 0.857 | 20 | 20.034 | -0.034 | 37.09 | 2.07 |
| H1 | 1 | 0.520 0.937 0.168 | 1 | 1.747 | -0.747 | 15.06 | 1.53 |
| H2 | 1 | 0.475 0.906 0.869 | 1 | 1.053 | -0.053 | 9.28 | 1.30 |
| H3 | 1 | 0.836 0.210 0.564 | 1 | 1.776 | -0.776 | 9.30 | 1.30 |
| H4 | 1 | 0.365 0.883 0.827 | 1 | 0.972 | +0.028 | 8.06 | 1.24 |
| H5 | 1 | 0.535 0.186 0.381 | 1 | 1.786 | -0.786 | 9.78 | 1.33 |
| H6 | 1 | 0.017 0.497 0.535 | 1 | 1.772 | -0.772 | 8.98 | 1.29 |
| H7 | 1 | 0.823 0.967 0.355 | 1 | 1.782 | -0.782 | 9.72 | 1.32 |
| H8 | 1 | 0.511 0.739 0.341 | 1 | 1.792 | -0.792 | 12.42 | 1.44 |
| H9 | 1 | 0.225 0.977 0.350 | 1 | 1.782 | -0.782 | 9.72 | 1.32 |
| H10 | 1 | 0.043 0.944 0.571 | 1 | 1.786 | -0.786 | 10.32 | 1.35 |
| H11 | 1 | 0.240 0.215 0.557 | 1 | 1.769 | -0.769 | 9.13 | 1.30 |
| H12 | 1 | 0.030 0.752 0.750 | 1 | 1.692 | -0.692 | 11.63 | 1.41 |
| H13 | 1 | 0.005 0.439 0.169 | 1 | 1.743 | -0.743 | 14.13 | 1.50 |
| H14 | 1 | 0.675 0.558 0.869 | 1 | 0.983 | +0.017 | 7.97 | 1.24 |
| H15 | 1 | 0.326 0.708 0.567 | 1 | 1.770 | -0.770 | 10.56 | 1.36 |
| H16 | 1 | 0.732 0.719 0.560 | 1 | 1.770 | -0.770 | 10.87 | 1.37 |
| H17 | 1 | 0.025 0.688 0.381 | 1 | 1.786 | -0.786 | 9.65 | 1.32 |
| H18 | 1 | 0.528 0.994 0.534 | 1 | 1.778 | -0.778 | 10.48 | 1.36 |
| H19 | 1 | 0.313 0.470 0.358 | 1 | 1.779 | -0.779 | 9.72 | 1.32 |
| H20 | 1 | 0.014 0.239 0.339 | 1 | 1.792 | -0.792 | 12.17 | 1.43 |
| H21 | 1 | 0.715 0.475 0.352 | 1 | 1.783 | -0.783 | 9.99 | 1.34 |
| H22 | 1 | 0.540 0.441 0.575 | 1 | 1.784 | -0.784 | 11.02 | 1.38 |
| H23 | 1 | 0.587 0.619 0.901 | 1 | 1.038 | -0.038 | 9.81 | 1.33 |
| H24 | 1 | 0.545 0.239 0.750 | 1 | 1.697 | -0.697 | 12.34 | 1.43 |

For an error bar the charges were found again in r²SCAN with lighter settings: 500 eV, a 2×2×1 mesh, a grid of 90×120×144 points and no rVV10.

```
* Integrated atomic properties
# Integrable properties 1 to 4
# Id   cp   ncp   Name  Z   mult     Volume            Pop             Lap          electrons
  1    1    1      H    1   --   1.02124917E+02  1.75932309E+00  1.00710840E-01  1.75233327E+00
  2    2    2      H    1   --   6.14500539E+01  1.03074177E+00  4.53764046E-02  1.03062180E+00
  3    3    3      H    1   --   6.29654494E+01  1.78745718E+00 -2.39743705E-02  1.77723527E+00
  4    4    4      H    1   --   5.55184103E+01  9.92365230E-01  1.51647297E-02  9.92306122E-01
  5    5    5      H    1   --   6.56914212E+01  1.79555584E+00  9.23020242E-03  1.78567065E+00
  6    6    6      H    1   --   6.03748107E+01  1.78156220E+00 -7.41420377E-01  1.77117240E+00
  7    7    7      H    1   --   6.58067074E+01  1.79466085E+00 -2.33828860E-01  1.78459572E+00
  8    8    8      H    1   --   8.30979490E+01  1.79863275E+00 -1.89894138E-01  1.78944761E+00
  9    9    9      H    1   --   6.58091273E+01  1.79466069E+00 -7.88564238E-02  1.78502395E+00
  10   10   10     H    1   --   6.90840552E+01  1.79039008E+00  2.53478741E-01  1.78040314E+00
  11   11   11     H    1   --   6.18747488E+01  1.78254162E+00  2.98129921E-03  1.77217743E+00
  12   12   12     H    1   --   7.83119066E+01  1.69639636E+00  6.54082660E-01  1.68893164E+00
  13   13   13     H    1   --   9.58822643E+01  1.75596392E+00 -3.95894486E-01  1.74881777E+00
  14   14   14     H    1   --   5.41436390E+01  9.87822204E-01  1.51613722E-03  9.87702220E-01
  15   15   15     H    1   --   7.16231506E+01  1.78371453E+00  8.62927891E-03  1.77334927E+00
  16   16   16     H    1   --   7.36493428E+01  1.78268085E+00 -9.75968810E-02  1.77206701E+00
  17   17   17     H    1   --   6.48896086E+01  1.79776009E+00 -2.98050994E-01  1.78775834E+00
  18   18   18     H    1   --   7.03504528E+01  1.78811486E+00  5.13873777E-02  1.77722083E+00
  19   19   19     H    1   --   6.57763999E+01  1.79223559E+00 -2.15968658E-01  1.78261689E+00
  20   20   20     H    1   --   8.14562930E+01  1.79916483E+00  7.86704310E-02  1.78976135E+00
  21   21   21     H    1   --   6.76428067E+01  1.79606204E+00 -6.07063466E-02  1.78638407E+00
  22   22   22     H    1   --   7.40229111E+01  1.78985707E+00  1.70372228E-01  1.78004969E+00
  23   23   23     H    1   --   6.56822878E+01  1.03188250E+00 -1.71229772E-02  1.03181051E+00
  24   24   24     H    1   --   8.35193944E+01  1.70390940E+00 -3.93986142E-01  1.69653049E+00
  25   25   25     Al   13  --   3.21444986E+01  1.08030002E+01  5.05722328E-01  6.95744660E-01
  26   26   26     Al   13  --   3.30843329E+01  1.08749337E+01 -6.10790370E-02  7.01706512E-01
  27   27   27     Al   13  --   3.28127557E+01  1.03973788E+01 -3.73378710E-02  7.01706498E-01
  28   28   28     Al   13  --   3.22782042E+01  1.06763057E+01  1.57268797E-01  6.97370351E-01
  29   29   29     Al   13  --   3.24221920E+01  1.08044198E+01 -2.89127538E-01  7.00042793E-01
  30   30   30     Al   13  --   3.25820540E+01  1.05033029E+01  4.26829668E-01  7.01174292E-01
  31   31   31     Cs   55  --   2.55552907E+02  5.25184267E+01  2.34415746E-01  8.17400541E+00
  32   32   32     Cs   55  --   2.57069438E+02  5.23874967E+01  9.80036295E-02  8.17019517E+00
  33   33   33     Hg   80  --   2.27308752E+02  7.80914194E+01  6.30585495E-01  2.00013131E+01
  34   34   34     Hg   80  --   2.50274213E+02  7.35533865E+01 -3.09580894E-01  2.00327538E+01
------------------------------------------------------------------------------------------------
  Sum                            2.88627745E+03  3.60223526E+02 -1.60895186E-11  1.00000000E+02
```

critic2 took 8.5 s, reading the grids included, with 16 threads (AMD EPYC).

Then they were found with those settings in the hybrid HSE06.

```
       N       E                     dE             d eps       ncg     rms          rms(c)
DAV:   1    -0.126884885437E+03   -0.12688E+03   -0.26618E+00   584   0.710E+00    0.206E+01
DAV:   2    -0.126912326867E+03   -0.27441E-01   -0.18871E-01   872   0.205E+00    0.189E+01
DAV:   3    -0.126907496868E+03    0.48300E-02   -0.10439E-02   768   0.515E-01    0.153E+01
DAV:   4    -0.126904664309E+03    0.28326E-02   -0.25085E-03   612   0.217E-01    0.117E+01
DAV:   5    -0.126903474042E+03    0.11903E-02   -0.14232E-03   540   0.148E-01    0.889E+00
DAV:   6    -0.126902983146E+03    0.49090E-03   -0.60579E-04   412   0.107E-01    0.669E+00
DAV:   7    -0.126902771319E+03    0.21183E-03   -0.29078E-04   340   0.103E-01    0.505E+00
DAV:   8    -0.126902677434E+03    0.93885E-04   -0.20305E-04   356   0.996E-02    0.380E+00
DAV:   9    -0.126902638348E+03    0.39086E-04   -0.15020E-04   324   0.951E-02    0.286E+00
DAV:  10    -0.126902623481E+03    0.14867E-04   -0.11284E-04   316   0.816E-02    0.215E+00
DAV:  11    -0.126902619366E+03    0.41146E-05   -0.77102E-05   308   0.711E-02    0.162E+00
DAV:  12    -0.126902619165E+03    0.20078E-06   -0.50697E-05   296   0.577E-02    0.121E+00
DAV:  13    -0.126902620031E+03   -0.86541E-06   -0.32163E-05   284   0.474E-02    0.909E-01
DAV:  14    -0.126902620975E+03   -0.94426E-06   -0.19935E-05   284   0.375E-02
   1 F= -.12690262E+03 E0= -.12690262E+03  d E =-.354564E-33
```

```
* Integrated atomic properties
# Integrable properties 1 to 4
# Id   cp   ncp   Name  Z   mult     Volume            Pop             Lap          electrons
  1    1    1      H    1   --   1.01906225E+02  1.75262510E+00  6.36726088E-02  1.74573057E+00
  2    2    2      H    1   --   6.16424623E+01  1.03200386E+00  3.78943066E-02  1.03220129E+00
  3    3    3      H    1   --   6.27335038E+01  1.77892648E+00  4.68899807E-02  1.76881631E+00
  4    4    4      H    1   --   5.56304171E+01  9.92532440E-01  9.69533070E-03  9.92761397E-01
  5    5    5      H    1   --   6.54263906E+01  1.78638687E+00 -3.40539459E-02  1.77655324E+00
  6    6    6      H    1   --   6.01340070E+01  1.77263823E+00 -7.61477262E-01  1.76235911E+00
  7    7    7      H    1   --   6.55180962E+01  1.78496383E+00 -2.50416916E-01  1.77495031E+00
  8    8    8      H    1   --   8.27687143E+01  1.78994643E+00 -2.44466678E-01  1.78076390E+00
  9    9    9      H    1   --   6.55409290E+01  1.78533019E+00 -1.05774069E-01  1.77573597E+00
  10   10   10     H    1   --   6.88147665E+01  1.78185005E+00  2.39224609E-01  1.77198255E+00
  11   11   11     H    1   --   6.16033047E+01  1.77335840E+00  1.89232536E-03  1.76312571E+00
  12   12   12     H    1   --   7.82153701E+01  1.69152228E+00  5.56058744E-01  1.68427804E+00
  13   13   13     H    1   --   9.56849284E+01  1.74981221E+00 -4.65095061E-01  1.74271269E+00
  14   14   14     H    1   --   5.43154340E+01  9.89122344E-01  1.37576389E-03  9.89285126E-01
  15   15   15     H    1   --   7.12692099E+01  1.77422883E+00  3.29124696E-03  1.76400138E+00
  16   16   16     H    1   --   7.32966800E+01  1.77300990E+00 -8.98980023E-02  1.76255781E+00
  17   17   17     H    1   --   6.46190955E+01  1.78847821E+00 -2.83154449E-01  1.77854170E+00
  18   18   18     H    1   --   7.00404682E+01  1.77913365E+00  3.85691404E-02  1.76835383E+00
  19   19   19     H    1   --   6.54954027E+01  1.78273462E+00 -2.33282333E-01  1.77315651E+00
  20   20   20     H    1   --   8.11066268E+01  1.79054684E+00 -7.57519683E-03  1.78115579E+00
  21   21   21     H    1   --   6.73617420E+01  1.78665649E+00 -7.98497368E-02  1.77701701E+00
  22   22   22     H    1   --   7.37036599E+01  1.78106162E+00  1.77464239E-01  1.77138060E+00
  23   23   23     H    1   --   6.58302262E+01  1.03176960E+00 -1.45700204E-02  1.03207405E+00
  24   24   24     H    1   --   8.34031119E+01  1.69868590E+00 -3.69511013E-01  1.69154310E+00
  25   25   25     Al   13  --   3.30925414E+01  1.08326258E+01  6.55263385E-01  7.24454290E-01
  26   26   26     Al   13  --   3.40338185E+01  1.09044113E+01 -6.83752466E-02  7.30295829E-01
  27   27   27     Al   13  --   3.38132524E+01  1.04284284E+01 -1.40180211E-02  7.31861606E-01
  28   28   28     Al   13  --   3.32350514E+01  1.07061267E+01  2.58086639E-01  7.26273620E-01
  29   29   29     Al   13  --   3.33311779E+01  1.08340926E+01 -2.28061000E-01  7.28812789E-01
  30   30   30     Al   13  --   3.35590761E+01  1.05342564E+01  4.62683194E-01  7.31219110E-01
  31   31   31     Cs   55  --   2.55317940E+02  5.25238694E+01  2.61033308E-01  8.17950228E+00
  32   32   32     Cs   55  --   2.56857272E+02  5.23926331E+01  9.75232244E-02  8.17543696E+00
  33   33   33     Hg   80  --   2.26947243E+02  7.80790979E+01  7.08014604E-01  1.99898841E+01
  34   34   34     Hg   80  --   2.50029309E+02  7.35407379E+01 -3.69053696E-01  2.00212214E+01
------------------------------------------------------------------------------------------------
  Sum                            2.88627745E+03  3.60223604E+02  3.97643030E-12  1.00000000E+02
```

The error bar is the root of the sum of the squares of the two changes in each element's mean. It covers the settings and the choice between these two functionals, and not the choice of how to divide space.

| Element | First run (e) | Lighter settings (e) | HSE06 (e) | ± |
| --- | --- | --- | --- | --- |
| Cs | +0.829 | +0.828 | +0.823 | 0.005 |
| Al | +2.298 | +2.300 | +2.271 | 0.029 |
| Hg | -0.019 | -0.017 | -0.006 | 0.012 |
| H | -0.642 | -0.643 | -0.636 | 0.007 |

Hirshfeld's rule divides space otherwise. It shares the density at each point among the atoms in proportion to their free, neutral densities, and usually gives smaller charges. Here it was applied to the smooth valence density of the first run.

```
* Integrated atomic properties
# Integrable properties 1 to 4
# Id   cp   ncp   Name  Z   mult     Volume            Pop             Lap          electrons
  1    1    1      H    1   --   5.40358766E+01  1.18487882E+00 -2.05912953E-01  1.16912254E+00
  2    2    2      H    1   --   5.99977746E+01  1.01986674E+00 -1.22049550E-02  1.01951605E+00
  3    3    3      H    1   --   3.34763511E+01  1.13253130E+00 -1.38029257E-01  1.10674571E+00
  4    4    4      H    1   --   5.69355093E+01  1.00667609E+00  2.21834286E-02  1.00626859E+00
  5    5    5      H    1   --   3.54834350E+01  1.12420179E+00 -1.70475799E-01  1.10153319E+00
  6    6    6      H    1   --   3.32698569E+01  1.12040242E+00 -1.16769008E-01  1.09684899E+00
  7    7    7      H    1   --   3.44821747E+01  1.13141004E+00 -1.64283879E-01  1.10588425E+00
  8    8    8      H    1   --   3.95855704E+01  1.12270660E+00 -2.27406014E-01  1.09948282E+00
  9    9    9      H    1   --   3.43964224E+01  1.13517955E+00 -1.69874983E-01  1.11031210E+00
  10   10   10     H    1   --   3.53430048E+01  1.13146472E+00 -1.63548489E-01  1.10608005E+00
  11   11   11     H    1   --   3.27365307E+01  1.13135747E+00 -1.23732730E-01  1.10498837E+00
  12   12   12     H    1   --   4.62631184E+01  1.17629077E+00 -9.57598472E-02  1.15930693E+00
  13   13   13     H    1   --   5.31728181E+01  1.18933018E+00 -1.76210925E-01  1.17320259E+00
  14   14   14     H    1   --   5.72204123E+01  1.01139339E+00  4.34629284E-02  1.01091485E+00
  15   15   15     H    1   --   3.69136658E+01  1.12180941E+00 -1.66016660E-01  1.09578037E+00
  16   16   16     H    1   --   3.78461799E+01  1.12108959E+00 -1.60014399E-01  1.09450268E+00
  17   17   17     H    1   --   3.50411558E+01  1.12440063E+00 -1.64769166E-01  1.10139757E+00
  18   18   18     H    1   --   3.80137708E+01  1.11145678E+00 -1.51219254E-01  1.08730552E+00
  19   19   19     H    1   --   3.45069624E+01  1.13328440E+00 -1.72629889E-01  1.10855000E+00
  20   20   20     H    1   --   3.93151182E+01  1.12169890E+00 -2.18899985E-01  1.09799268E+00
  21   21   21     H    1   --   3.51958763E+01  1.13217355E+00 -1.76475170E-01  1.10746673E+00
  22   22   22     H    1   --   3.74698615E+01  1.12838523E+00 -1.87755213E-01  1.10361740E+00
  23   23   23     H    1   --   6.11882013E+01  1.00747079E+00 -1.27575340E-02  1.00705475E+00
  24   24   24     H    1   --   4.84334080E+01  1.18139768E+00 -1.02481071E-01  1.16465633E+00
  25   25   25     Al   13  --   1.42167701E+02  1.25661293E+01  4.78826449E-01  2.82125773E+00
  26   26   26     Al   13  --   1.39139659E+02  1.25850406E+01  5.33450951E-01  2.75722336E+00
  27   27   27     Al   13  --   1.39139674E+02  1.27144488E+01  6.42127527E-01  2.81586178E+00
  28   28   28     Al   13  --   1.41292602E+02  1.26107697E+01  4.95628470E-01  2.82424899E+00
  29   29   29     Al   13  --   1.32751255E+02  1.26425344E+01  5.66638780E-01  2.77753325E+00
  30   30   30     Al   13  --   1.38638215E+02  1.26646055E+01  6.21310075E-01  2.80967499E+00
  31   31   31     Cs   55  --   3.12583574E+02  5.60415238E+01  7.57876553E-01  8.63225301E+00
  32   32   32     Cs   55  --   3.13281420E+02  5.29298677E+01  8.49035312E-01  8.64605633E+00
  33   33   33     Hg   80  --   2.01423975E+02  7.46142107E+01 -8.97071757E-01  1.97751606E+01
  34   34   34     Hg   80  --   2.15536323E+02  7.84564284E+01 -8.36241534E-01  1.98021989E+01
------------------------------------------------------------------------------------------------
  Sum                            2.88627745E+03  3.64626416E+02 -2.89568147E-10  1.00000000E+02
```

critic2 took 29.0 s, reading the grids included, with 16 threads (AMD EPYC).

| Element | Valence | Mean N | Hirshfeld charge (e) | Bader charge (e) |
| --- | --- | --- | --- | --- |
| Cs | 9 | 8.639 | +0.361 | +0.829 |
| Al | 3 | 2.801 | +0.199 | +2.298 |
| Hg | 20 | 19.789 | +0.211 | -0.019 |
| H | 1 | 1.097 | -0.097 | -0.642 |

The nominal charges are oxidation states that were assumed with the composition, and not calculated, so they need not be this structure's. Against them the mean Bader charges are Cs +0.83 for +1 (83%), Al +2.30 for +3 (77%), Hg -0.02 for +2 (the opposite sign) and H -0.64 for -1 (64%).

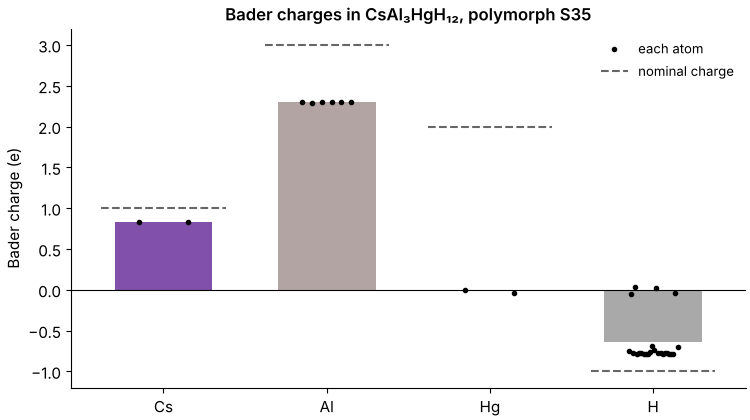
The Bader charge of each atom (dots) and each element's mean (bars), with the assumed nominal charges (dashed).

Neighbours are pairs with no third atom in the sphere that they span, and within 1.2 times either atom's nearest distance, with each distance scaled by the two covalent radii. A contact with under a fifth of the density of the densest one between the same elements is left out, as is one whose line dips twice. Along each pair's straight line the density of all electrons was interpolated, and its least value found. That lies close to the bond critical point of an unbent bond. It is low where closed shells touch, and higher where electrons are shared. Its place divides the distance into two radii.

| Pair | Distance (Å) | In the cell | Least density (e/Å³) | First radius (Å) | Second radius (Å) |
| --- | --- | --- | --- | --- | --- |
| H14–H23 | 0.749 | 1 | 1.816 | 0.37 | 0.38 |
| H2–H4 | 0.751 | 1 | 1.806 | 0.38 | 0.37 |
| Al6–H12 | 1.641 | 1 | 0.497 | 0.82 | 0.82 |
| Al3–H24 | 1.646 | 1 | 0.492 | 0.82 | 0.82 |
| Al4–H13 | 1.661 | 1 | 0.476 | 0.81 | 0.85 |
| Al1–H1 | 1.668 | 1 | 0.467 | 0.82 | 0.85 |
| Al2–H16 | 1.693 | 1 | 0.402 | 0.83 | 0.86 |
| Al5–H11 | 1.696 | 1 | 0.398 | 0.83 | 0.86 |
| Al2–H15 | 1.699 | 1 | 0.398 | 0.83 | 0.87 |
| Al5–H3 | 1.705 | 1 | 0.391 | 0.84 | 0.87 |
| Al5–H7 | 1.717 | 1 | 0.378 | 0.84 | 0.88 |
| Al5–H10 | 1.721 | 1 | 0.372 | 0.84 | 0.88 |
| Al5–H9 | 1.727 | 1 | 0.370 | 0.85 | 0.88 |
| Al2–H19 | 1.730 | 1 | 0.367 | 0.85 | 0.88 |
| Al2–H22 | 1.730 | 1 | 0.366 | 0.85 | 0.88 |
| Al1–H18 | 1.731 | 1 | 0.393 | 0.83 | 0.90 |
| Al2–H21 | 1.734 | 1 | 0.364 | 0.85 | 0.88 |
| Al6–H16 | 1.736 | 1 | 0.352 | 0.85 | 0.89 |
| Al4–H6 | 1.738 | 1 | 0.385 | 0.83 | 0.90 |
| Al6–H10 | 1.738 | 1 | 0.354 | 0.85 | 0.89 |
| Al3–H11 | 1.743 | 1 | 0.344 | 0.85 | 0.89 |
| Al1–H7 | 1.744 | 1 | 0.346 | 0.85 | 0.89 |
| Al3–H22 | 1.745 | 1 | 0.352 | 0.86 | 0.89 |
| Al6–H15 | 1.745 | 1 | 0.346 | 0.86 | 0.89 |
| Al3–H3 | 1.746 | 1 | 0.344 | 0.86 | 0.89 |
| Al1–H8 | 1.748 | 1 | 0.354 | 0.86 | 0.89 |
| Al4–H21 | 1.748 | 1 | 0.346 | 0.86 | 0.89 |
| Al4–H20 | 1.749 | 1 | 0.350 | 0.86 | 0.89 |
| Al4–H19 | 1.753 | 1 | 0.342 | 0.86 | 0.89 |
| Al5–H20 | 1.753 | 1 | 0.347 | 0.86 | 0.89 |
| Al1–H9 | 1.754 | 1 | 0.339 | 0.86 | 0.89 |
| Al1–H5 | 1.756 | 1 | 0.367 | 0.84 | 0.91 |
| Al4–H17 | 1.757 | 1 | 0.364 | 0.84 | 0.91 |
| Al3–H18 | 1.758 | 1 | 0.363 | 0.84 | 0.91 |
| Al2–H8 | 1.768 | 1 | 0.335 | 0.85 | 0.92 |
| Al6–H17 | 1.770 | 1 | 0.354 | 0.85 | 0.92 |
| Al6–H6 | 1.772 | 1 | 0.349 | 0.85 | 0.92 |
| Al3–H5 | 1.781 | 1 | 0.347 | 0.85 | 0.93 |
| Cs2–Hg2 | 3.581 | 1 | 0.079 | 1.79 | 1.79 |
| Cs1–Hg2 | 3.595 | 1 | 0.081 | 1.80 | 1.80 |
| Cs1–Hg1 | 3.615 | 1 | 0.077 | 1.81 | 1.81 |
| Cs2–Hg1 | 3.679 | 1 | 0.069 | 1.84 | 1.84 |
| Cs2–Hg2 | 3.963 | 1 | 0.041 | 1.94 | 2.02 |
| Cs1–H9 | 2.871 | 1 | 0.086 | 1.75 | 1.12 |
| Cs2–H19 | 2.932 | 1 | 0.077 | 1.79 | 1.14 |
| Cs1–H7 | 2.952 | 1 | 0.074 | 1.80 | 1.15 |
| Cs1–H13 | 2.973 | 1 | 0.078 | 1.78 | 1.19 |
| Cs2–H21 | 2.998 | 1 | 0.067 | 1.80 | 1.20 |
| Cs1–H17 | 3.004 | 1 | 0.067 | 1.80 | 1.20 |
| Cs2–H1 | 3.031 | 1 | 0.070 | 1.79 | 1.24 |
| Cs2–H5 | 3.061 | 1 | 0.060 | 1.84 | 1.22 |
| Cs2–H13 | 3.092 | 1 | 0.064 | 1.82 | 1.27 |
| Cs2–H24 | 3.122 | 1 | 0.054 | 1.87 | 1.25 |
| Cs1–H1 | 3.139 | 1 | 0.060 | 1.85 | 1.29 |
| Cs1–H12 | 3.140 | 1 | 0.052 | 1.88 | 1.26 |
| Cs1–H14 | 3.146 | 1 | 0.050 | 1.89 | 1.26 |
| Cs1–H23 | 3.173 | 1 | 0.049 | 1.87 | 1.30 |
| Cs1–H1 | 3.253 | 1 | 0.048 | 1.89 | 1.37 |
| Cs2–H2 | 3.313 | 1 | 0.029 | 2.02 | 1.29 |
| Cs2–H13 | 3.329 | 1 | 0.042 | 1.93 | 1.40 |
| Cs1–H4 | 3.386 | 1 | 0.027 | 2.03 | 1.35 |
| Cs2–H14 | 3.399 | 1 | 0.029 | 2.01 | 1.39 |
| Cs2–H23 | 3.440 | 1 | 0.029 | 2.00 | 1.44 |
| Cs2–H20 | 3.727 | 1 | 0.023 | 2.12 | 1.60 |
| Cs1–H8 | 3.736 | 1 | 0.023 | 2.13 | 1.61 |

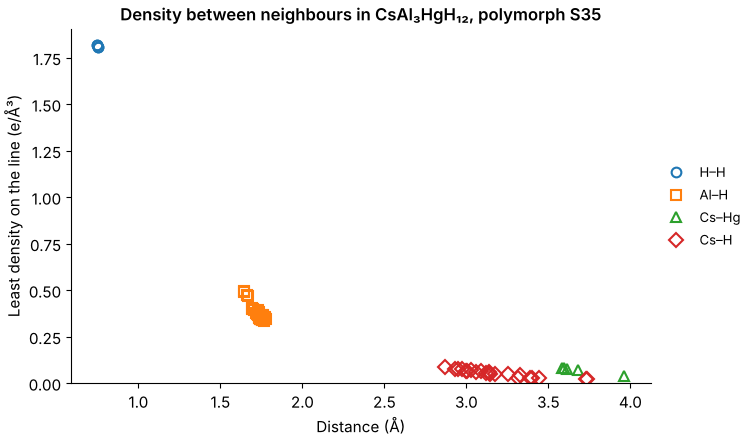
The least electron density on the straight line between each pair of neighbours, against their distance.

This is the density in e/Å³ along the densest contact of each pair of elements, against the share of the way from the first atom to the second.

| Share | H–H, 0.75 Å | Al–H, 1.64 Å | Cs–Hg, 3.60 Å | Cs–H, 2.87 Å |
| --- | --- | --- | --- | --- |
| 0.15 | 2.34 | 31.6 | 7.66 | 20.9 |
| 0.20 | 2.18 | 14.5 | 2.21 | 5.66 |
| 0.25 | 2.05 | 6.26 | 1.14 | 2.23 |
| 0.30 | 1.96 | 2.7 | 0.617 | 1.28 |
| 0.35 | 1.89 | 1.26 | 0.318 | 0.794 |
| 0.40 | 1.85 | 0.713 | 0.166 | 0.473 |
| 0.45 | 1.82 | 0.532 | 0.0984 | 0.275 |
| 0.50 | 1.82 | 0.497 | 0.0814 | 0.163 |
| 0.55 | 1.83 | 0.523 | 0.1 | 0.106 |
| 0.60 | 1.85 | 0.579 | 0.159 | 0.0869 |
| 0.65 | 1.9 | 0.658 | 0.285 | 0.096 |
| 0.70 | 1.97 | 0.767 | 0.574 | 0.134 |
| 0.75 | 2.07 | 0.913 | 1.32 | 0.209 |
| 0.80 | 2.2 | 1.1 | 3.55 | 0.34 |
| 0.85 | 2.37 | 1.36 | 10.4 | 0.581 |

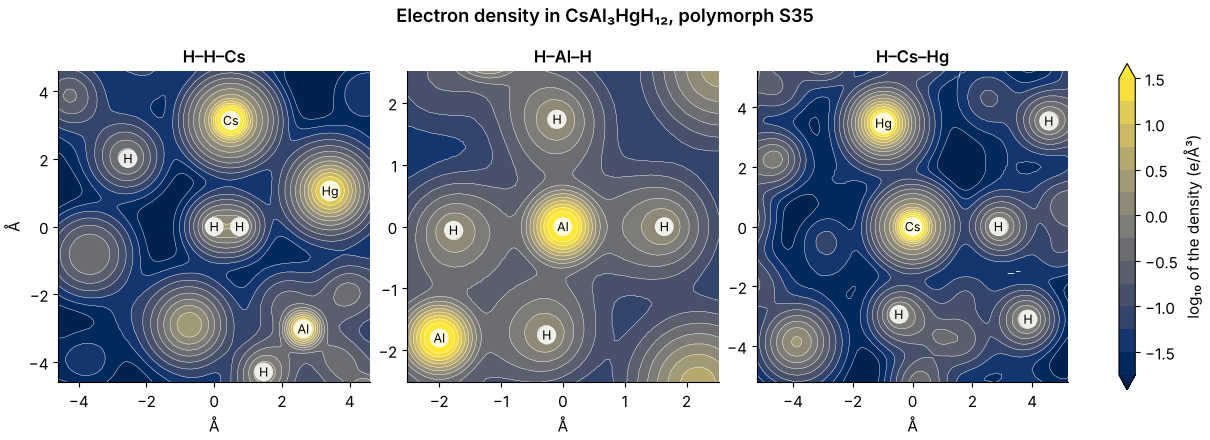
The density of all electrons in planes through H–H–Cs, H–Al–H and H–Cs–Hg, with contours a quarter of a decade apart. Atoms within 0.35 Å of a plane are labelled.

The electron localisation function, ELF, is near 1 where electrons pair, 0.5 in a uniform gas, and near 0 between closed shells. It was found from the smooth valence orbitals on a grid of 36×48×56 points, so it is only qualitative near a nucleus, and means nothing inside the cores. These are its values along the same lines.

| Share | H–H | Al–H | Cs–Hg | Cs–H |
| --- | --- | --- | --- | --- |
| 0.25 | 1.00 | 0.41 | 0.90 | 0.88 |
| 0.30 | 1.00 | 0.70 | 0.87 | 0.90 |
| 0.35 | 1.00 | 0.87 | 0.75 | 0.89 |
| 0.40 | 1.00 | 0.95 | 0.40 | 0.83 |
| 0.45 | 1.00 | 0.98 | 0.10 | 0.68 |
| 0.50 | 1.00 | 0.99 | 0.07 | 0.35 |
| 0.55 | 1.00 | 0.99 | 0.15 | 0.10 |
| 0.60 | 1.00 | 1.00 | 0.33 | 0.06 |
| 0.65 | 1.00 | 1.00 | 0.38 | 0.12 |
| 0.70 | 1.00 | 1.00 | 0.39 | 0.48 |
| 0.75 | 1.00 | 1.00 | 0.43 | 0.89 |

| Pair | Mean ELF where the density is least |
| --- | --- |
| H–H | 1.00 |
| Al–H | 0.92 |
| Cs–Hg | 0.05 |
| Cs–H | 0.03 |

Only the outer shell of Al counts in this ELF, which raises it beside that element even where a bond is ionic. A high value there doesn't show covalent bonding.

Its maxima above 0.6 that lie over 0.45 Å from every nucleus mark bonding pairs, lone pairs, or the closed outer shell of an anion or a cation. One this close to a heavy atom can lie inside its core. In a void with almost no density the function is unreliable. Those over 0.5 Å beyond the nearest atom's covalent radius aren't listed. This is the highest beside each site.

| Nearest site | ELF | Fractional position | Distance (Å) | Next nearest | Its distance (Å) |
| --- | --- | --- | --- | --- | --- |
| Cs1 | 0.91 | 0.028 0.896 0.125 | 0.88 | H9 | 2.36 |
| Cs2 | 0.91 | 0.583 0.271 0.143 | 0.87 | H21 | 2.41 |

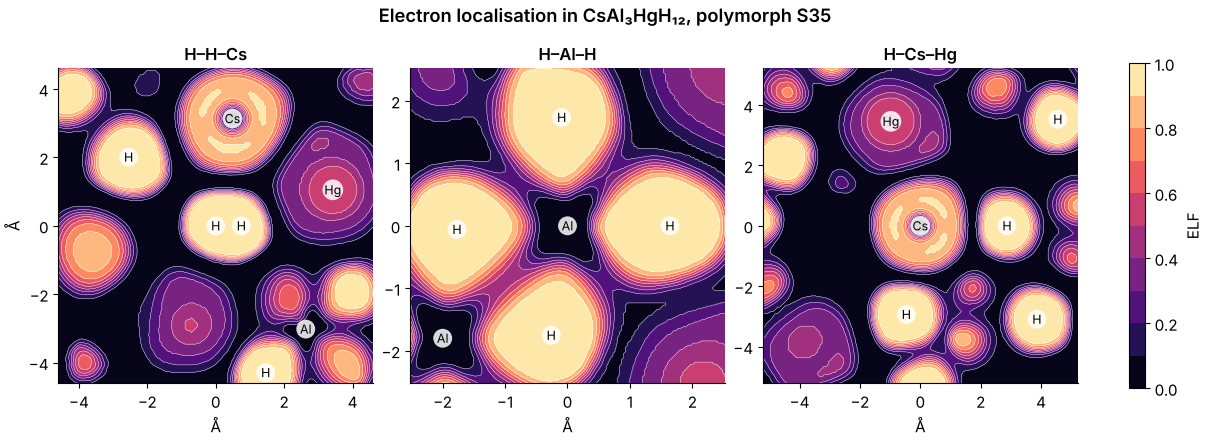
The electron localisation function of the valence electrons in planes through H–H–Cs, H–Al–H and H–Cs–Hg. Atoms within 0.35 Å of a plane are labelled, and values inside their cores mean nothing. Any specks or ragged edges where the density is low are numerical noise.

VASP averages an electron's electrostatic energy in the smooth density over a small sphere round each nucleus. Between atoms of one element, a lower energy tends to bind the core electrons more tightly. It isn't a core level, which also feels exchange and correlation, and the true shape of the atom's own shells inside its sphere. So calculated core levels can split by more or less. These are VASP's values in eV, with the atoms in order of atomic number.

```
 average (electrostatic) potential at core
       1 -32.5952       2 -35.1872       3 -33.6908       4 -35.1816       5 -33.3545
       6 -33.4766       7 -33.8372       8 -33.5657       9 -33.7939      10 -33.6154
      11 -33.7636      12 -32.4194      13 -32.5887      14 -35.5844      15 -33.5755
      16 -33.6061      17 -33.4265      18 -33.3307      19 -33.7468      20 -33.6338
      21 -33.7280      22 -33.4915      23 -35.5823      24 -32.4030      25 -80.9235
      26 -81.1518      27 -80.8443      28 -80.9253      29 -81.1776      30 -80.8159
      31 -76.8626      32 -76.9147      33 -98.2666      34 -98.3949
```

| Site | Energy at the core (eV) | Below the element's mean (eV) | Madelung potential of the Bader charges (V) | Of the nominal charges (V) |
| --- | --- | --- | --- | --- |
| Cs1 | -76.863 | -0.03 | -6.89 | -11.48 |
| Cs2 | -76.915 | +0.03 | -6.89 | -8.21 |
| Al1 | -80.924 | -0.05 | -24.18 | -31.61 |
| Al2 | -81.152 | +0.18 | -24.96 | -32.75 |
| Al3 | -80.844 | -0.13 | -24.90 | -29.96 |
| Al4 | -80.925 | -0.05 | -24.14 | -30.46 |
| Al5 | -81.178 | +0.20 | -25.05 | -30.06 |
| Al6 | -80.816 | -0.16 | -24.88 | -32.67 |
| Hg1 | -98.267 | -0.06 | -2.64 | -14.79 |
| Hg2 | -98.395 | +0.06 | -2.13 | -14.05 |
| H1 | -32.595 | -1.12 | +9.88 | +9.90 |
| H2 | -35.187 | +1.47 | -1.73 | -13.10 |
| H3 | -33.691 | -0.02 | +12.53 | +20.75 |
| H4 | -35.182 | +1.47 | -3.63 | -12.90 |
| H5 | -33.355 | -0.36 | +13.41 | +18.49 |
| H6 | -33.477 | -0.24 | +12.73 | +19.21 |
| H7 | -33.837 | +0.12 | +13.58 | +17.98 |
| H8 | -33.566 | -0.15 | +12.99 | +15.75 |
| H9 | -33.794 | +0.08 | +13.51 | +17.75 |
| H10 | -33.615 | -0.10 | +12.44 | +17.99 |
| H11 | -33.764 | +0.05 | +12.64 | +20.82 |
| H12 | -32.419 | -1.30 | +8.03 | +9.30 |
| H13 | -32.589 | -1.13 | +10.03 | +14.08 |
| H14 | -35.584 | +1.87 | -2.65 | -10.70 |
| H15 | -33.575 | -0.14 | +12.61 | +14.60 |
| H16 | -33.606 | -0.11 | +12.75 | +15.49 |
| H17 | -33.426 | -0.29 | +13.56 | +17.43 |
| H18 | -33.331 | -0.39 | +12.91 | +17.33 |
| H19 | -33.747 | +0.03 | +13.42 | +18.04 |
| H20 | -33.634 | -0.08 | +13.06 | +18.47 |
| H21 | -33.728 | +0.01 | +13.39 | +17.72 |
| H22 | -33.492 | -0.22 | +12.34 | +16.58 |
| H23 | -35.582 | +1.87 | -1.31 | -13.14 |
| H24 | -32.403 | -1.31 | +8.03 | +14.19 |

The Madelung potentials are Ewald sums over point charges at the other nuclei. A higher one binds electrons more tightly, but it leaves out the atom's own charge and the shapes of its neighbours, so it need not follow small shifts. Their energy, E = ½ Σ qV, is -7.94 eV per atom with the Bader charges and -13.56 with the nominal ones.

## Inelastic neutron scattering of polymorph S35

The phonons here are calculated in the learned interatomic potential that was used for the structure search.

A neutron that creates a phonon loses that phonon's energy, so the scattering at each momentum transfer Q maps the spectrum. For one mode of angular frequency ω and eigenvector e, the strength is |Σ b·exp(−Q·U·Q/2)·(Q·e)/√m|²·(n + 1)·ħ/(2ω). Σ runs over the primitive cell's N atoms, b is the natural element's coherent scattering length in pymatgen's table, U the atom's mean square displacement, m its mass and n the mode's occupation. The dynamical matrix is taken at Q with the atoms' positions in its phases, so e already holds the phase factor through which the atoms interfere. S(Q, E) is the sum of the strengths in an energy bin, averaged over the directions of Q, and divided by N and by the bin's width. Modes under 0.1 THz are left out.

### Polymorph S35

The phonons are the learned potential's, from a supercell of 3536 atoms. In each of 40 shells of Q, 0.25 1/Å thick, 100 vectors were drawn at random. The table gives S(Q, E) in thousandths of fm² per meV and atom, averaged over ranges of Q in 1/Å. Empty rows are skipped. Below the optical modes the scattering comes from few of the vectors, and is the least sure. Warming fills the low modes, but its thermal factor also weakens every one-phonon line, so the warm spectrum can lie under the cold one at high energies.

| Energy (meV) | 20 K, Q 0 to 2 | 20 K, Q 2 to 4 | 20 K, Q 4 to 6 | 20 K, Q 6 to 8 | 20 K, Q 8 to 10 | 300 K, Q 2 to 10 |
| --- | --- | --- | --- | --- | --- | --- |
| 0.0 to 2.6 | 10.5 | 61.8 | 154.6 | 237.9 | 319.9 | 292.1 |
| 2.6 to 5.2 | 13.1 | 78.3 | 171.1 | 288.2 | 408.1 | 305.4 |
| 5.2 to 7.8 | 2.8 | 16.3 | 35.6 | 58.3 | 81.3 | 52.4 |
| 7.8 to 10.3 | 3.1 | 17.5 | 35.0 | 64.1 | 83.5 | 46.5 |
| 10.3 to 12.9 | 10.1 | 39.7 | 26.8 | 16.5 | 14.6 | 18.9 |
| 12.9 to 15.5 | 1.2 | 16.1 | 23.5 | 31.3 | 35.7 | 36.5 |
| 15.5 to 18.1 | 8.8 | 47.7 | 35.6 | 31.0 | 28.4 | 29.8 |
| 18.1 to 20.7 | 0.4 | 8.5 | 9.1 | 17.1 | 14.0 | 14.8 |
| 20.7 to 23.3 | 5.4 | 23.7 | 18.9 | 23.8 | 18.4 | 16.2 |
| 23.3 to 25.8 | 2.4 | 13.6 | 12.0 | 20.3 | 19.3 | 14.0 |
| 25.8 to 28.4 | 0.6 | 10.6 | 13.6 | 21.8 | 26.6 | 17.1 |
| 28.4 to 31.0 | 0.9 | 8.3 | 11.1 | 13.5 | 15.3 | 10.4 |
| 31.0 to 33.6 | 5.0 | 21.4 | 21.7 | 24.6 | 23.3 | 14.3 |
| 33.6 to 36.2 | 5.8 | 26.8 | 35.2 | 26.9 | 19.8 | 12.4 |
| 36.2 to 38.8 | 0.7 | 5.7 | 8.7 | 11.7 | 13.5 | 7.6 |
| 38.8 to 41.4 | 2.3 | 16.7 | 21.7 | 24.0 | 22.0 | 12.5 |
| 41.4 to 43.9 | 3.7 | 11.1 | 12.4 | 11.2 | 9.0 | 4.7 |
| 43.9 to 46.5 | 6.4 | 23.6 | 26.2 | 15.3 | 10.3 | 7.0 |
| 46.5 to 49.1 | 0.7 | 7.4 | 11.3 | 17.1 | 15.7 | 9.3 |
| 49.1 to 51.7 | 0.1 | 2.0 | 3.3 | 5.2 | 4.7 | 2.7 |
| 51.7 to 54.3 | 0.1 | 3.7 | 7.0 | 4.1 | 4.5 | 3.7 |
| 54.3 to 56.9 | 0.2 | 4.4 | 5.8 | 6.6 | 5.7 | 4.1 |
| 56.9 to 59.4 | 0.2 | 5.2 | 8.2 | 10.8 | 6.6 | 5.5 |
| 59.4 to 62.0 | 0.5 | 7.4 | 11.3 | 10.8 | 11.4 | 7.0 |
| 62.0 to 64.6 | 0.4 | 4.9 | 8.6 | 7.3 | 8.7 | 5.0 |
| 64.6 to 67.2 | 0.4 | 8.1 | 12.3 | 12.5 | 11.6 | 7.6 |
| 67.2 to 69.8 | 0.4 | 8.2 | 15.0 | 12.0 | 13.2 | 8.1 |
| 69.8 to 72.4 | 1.1 | 12.1 | 19.8 | 21.9 | 19.4 | 12.0 |
| 72.4 to 75.0 | 1.6 | 17.1 | 29.8 | 30.3 | 26.4 | 17.1 |
| 75.0 to 77.5 | 1.0 | 10.4 | 20.0 | 20.9 | 19.7 | 11.5 |
| 77.5 to 80.1 | 1.3 | 12.6 | 24.5 | 28.1 | 20.3 | 14.2 |
| 80.1 to 82.7 | 2.6 | 23.4 | 42.2 | 43.4 | 37.6 | 24.3 |
| 82.7 to 85.3 | 1.4 | 15.6 | 29.2 | 33.6 | 30.5 | 17.9 |
| 85.3 to 87.9 | 1.0 | 13.2 | 21.7 | 25.9 | 24.0 | 14.0 |
| 87.9 to 90.5 | 1.2 | 10.6 | 19.8 | 28.3 | 20.8 | 13.2 |
| 90.5 to 93.0 | 0.6 | 10.5 | 21.6 | 24.0 | 21.4 | 13.1 |
| 93.0 to 95.6 | 1.8 | 12.2 | 21.3 | 26.6 | 19.7 | 13.2 |
| 95.6 to 98.2 | 0.7 | 5.2 | 10.8 | 11.6 | 9.6 | 6.1 |
| 98.2 to 100.8 | 1.3 | 10.5 | 20.9 | 22.9 | 19.6 | 12.5 |
| 100.8 to 103.4 | 0.9 | 4.9 | 7.9 | 12.0 | 8.1 | 5.6 |
| 103.4 to 106.0 | 0.9 | 3.2 | 8.3 | 7.6 | 7.5 | 4.4 |
| 106.0 to 108.6 | 1.1 | 4.1 | 7.7 | 9.7 | 8.6 | 4.9 |
| 108.6 to 111.1 | 2.4 | 9.8 | 16.5 | 21.8 | 18.6 | 11.1 |
| 111.1 to 113.7 | 1.8 | 6.8 | 12.8 | 15.0 | 12.4 | 7.9 |
| 113.7 to 116.3 | 4.1 | 14.5 | 27.3 | 35.0 | 29.5 | 17.7 |
| 116.3 to 118.9 | 1.6 | 8.9 | 20.0 | 21.2 | 20.1 | 11.6 |
| 118.9 to 121.5 | 1.0 | 7.0 | 14.8 | 17.4 | 15.2 | 9.0 |
| 121.5 to 124.1 | 2.6 | 11.9 | 26.0 | 31.7 | 27.3 | 15.5 |
| 126.6 to 129.2 | 0.3 | 1.8 | 2.8 | 3.8 | 3.3 | 2.0 |
| 129.2 to 131.8 | 1.6 | 8.7 | 18.3 | 21.2 | 19.2 | 11.4 |
| 131.8 to 134.4 | 1.5 | 6.2 | 14.0 | 18.1 | 14.8 | 8.9 |
| 134.4 to 137.0 | 2.0 | 6.7 | 15.5 | 22.6 | 18.0 | 10.6 |
| 137.0 to 139.6 | 0.3 | 1.1 | 2.1 | 2.8 | 2.8 | 1.5 |
| 139.6 to 142.2 | 3.1 | 9.7 | 22.5 | 30.0 | 26.0 | 14.7 |
| 142.2 to 144.7 | 0.0 | 0.0 | 0.2 | 0.1 | 0.1 | 0.1 |
| 149.9 to 152.5 | 0.4 | 3.9 | 5.8 | 8.6 | 10.3 | 4.8 |
| 152.5 to 155.1 | 1.0 | 8.0 | 14.4 | 20.2 | 20.6 | 10.5 |
| 155.1 to 157.7 | 0.1 | 0.2 | 0.8 | 0.9 | 0.9 | 0.5 |
| 165.4 to 168.0 | 0.7 | 4.9 | 9.1 | 13.3 | 11.9 | 6.5 |
| 168.0 to 170.6 | 0.8 | 5.6 | 11.3 | 15.2 | 16.2 | 7.9 |
| 173.2 to 175.8 | 0.5 | 2.3 | 6.3 | 8.1 | 7.8 | 4.1 |
| 175.8 to 178.3 | 0.9 | 5.0 | 11.1 | 15.6 | 14.2 | 7.5 |
| 178.3 to 180.9 | 0.2 | 1.5 | 3.6 | 3.8 | 5.4 | 2.3 |
| 183.5 to 186.1 | 1.1 | 4.3 | 9.9 | 12.4 | 12.5 | 6.5 |
| 186.1 to 188.7 | 1.0 | 3.9 | 10.2 | 11.8 | 12.5 | 6.4 |
| 188.7 to 191.3 | 0.0 | 0.6 | 1.3 | 1.4 | 1.6 | 0.8 |
| 191.3 to 193.9 | 1.0 | 11.1 | 19.8 | 27.1 | 26.9 | 13.6 |
| 193.9 to 196.4 | 0.5 | 5.8 | 11.3 | 13.6 | 13.9 | 7.3 |
| 196.4 to 199.0 | 0.1 | 1.7 | 3.4 | 3.8 | 4.4 | 2.2 |
| 199.0 to 201.6 | 0.6 | 6.2 | 12.4 | 15.7 | 15.7 | 7.8 |
| 201.6 to 204.2 | 0.4 | 4.2 | 9.0 | 10.2 | 11.0 | 5.5 |
| 204.2 to 206.8 | 0.4 | 3.9 | 8.6 | 9.2 | 10.5 | 5.3 |
| 206.8 to 209.4 | 0.2 | 3.0 | 5.6 | 7.1 | 7.3 | 3.9 |
| 209.4 to 211.9 | 0.2 | 2.5 | 5.6 | 5.9 | 5.9 | 3.4 |
| 211.9 to 214.5 | 0.3 | 2.2 | 5.4 | 7.0 | 7.0 | 3.6 |
| 214.5 to 217.1 | 0.2 | 1.3 | 3.2 | 3.8 | 4.3 | 2.1 |
| 217.1 to 219.7 | 0.4 | 1.6 | 3.5 | 6.9 | 5.7 | 3.0 |
| 219.7 to 222.3 | 0.2 | 0.9 | 2.3 | 3.2 | 3.1 | 1.6 |
| 222.3 to 224.9 | 1.2 | 3.1 | 7.4 | 11.6 | 9.9 | 5.3 |
| 224.9 to 227.5 | 0.7 | 2.1 | 5.8 | 8.0 | 7.0 | 3.8 |
| 227.5 to 230.0 | 0.0 | 0.1 | 0.2 | 0.1 | 0.1 | 0.1 |
| 230.0 to 232.6 | 2.1 | 4.7 | 13.0 | 19.5 | 15.6 | 8.8 |
| 232.6 to 235.2 | 0.4 | 1.1 | 2.6 | 3.6 | 3.6 | 1.8 |
| 240.4 to 243.0 | 1.0 | 2.3 | 5.2 | 7.4 | 7.0 | 3.7 |
| 243.0 to 245.5 | 2.1 | 2.9 | 9.4 | 12.8 | 12.1 | 6.2 |
| 529.9 to 532.4 | 0.1 | 1.3 | 2.3 | 0.9 | 0.1 | 0.2 |
| 532.4 to 535.0 | 0.1 | 1.4 | 2.2 | 0.9 | 0.1 | 0.1 |

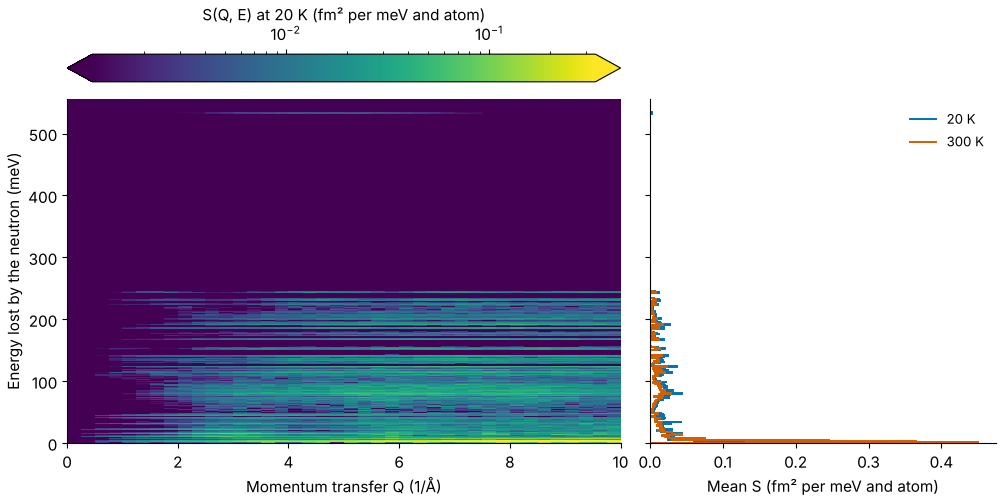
The coherent one-phonon scattering by a powder of S35 at 20 K (left, on a logarithmic scale), and its mean over Q from 2 to 10 1/Å at two temperatures (right). The speckle comes from sampling 100 vectors in each shell of Q.

These are the peaks of the mean spectrum at 20 K. A peak is a bin, 1.29 meV wide, that stands over three combined standard errors above the dip between it and any higher one. The search starts after the first bin that lies wholly above 0.1 THz, and at most the ten highest are listed. The spectrum is highest at 1.9 meV, with S = 0.3273 ±0.0076, but that bin doesn't pass this test, so the table omits it.

| Energy (meV) | THz | S (fm² per meV and atom) | Standard error of S over ten batches of directions |
| --- | --- | --- | --- |
| 8.4 | 2.03 | 0.0722 | ±0.0012 |
| 13.6 | 3.28 | 0.0318 | ±0.0016 |
| 16.2 | 3.91 | 0.0440 | ±0.0010 |
| 22.6 | 5.47 | 0.0296 | ±0.0006 |
| 31.7 | 7.66 | 0.0285 | ±0.0010 |
| 34.2 | 8.28 | 0.0442 | ±0.0005 |
| 80.8 | 19.53 | 0.0445 | ±0.0014 |
| 84.6 | 20.47 | 0.0313 | ±0.0012 |
| 114.4 | 27.65 | 0.0304 | ±0.0006 |
| 123.4 | 29.84 | 0.0370 | ±0.0009 |

### Limits

As a test, six supercells were drawn from the harmonic phonons' own distribution of displacements, with zero-point motion. This is the rms force that the harmonic constants miss in them, as a share of the whole, at the first of 100, 300 and 600 K where it passes 40%. The test's supercell is smaller than the phonons', and has harmonic constants of its own. A large share need not shift an element's mean frequency much.

| T (K) | All atoms of S35 | H | Al | Cs | Hg |
| --- | --- | --- | --- | --- | --- |
| 100 | 79% | 85% | 43% | 53% | 40% |

The bars cover the sampling alone. Incoherent scattering, absorption, scattering by several phonons and the modes' widths are left out, as is which Q and E an instrument can reach. In S35 79% of the rms force at 100 K isn't harmonic, so its values at that temperature and above are rough. No separate long-range electric term is added to the phonons, so the splitting of longitudinal from transverse optical modes is missing at Γ and rough near it. Neutrons are strongly absorbed by natural Hg, and that absorption is left out. Ordinary hydrogen scatters mostly incoherently, so a measured spectrum would follow its own motion instead.

## Local structure and the atoms' vibrations of polymorph S35

The phonons here are calculated in the learned interatomic potential that was used for the structure search.

Total scattering and X-ray absorption fine structure see distances between atoms, blurred by vibration. Neighbours tend to move together, so the blur is less than their separate motions would give. For two atoms joined by the unit vector d, the mean square relative displacement is σ² = d·U₁·d + d·U₂·d − 2⟨(d·u₁)(d·u₂)⟩, where U is an atom's own mean square displacement and the last term is summed over all the phonons with their phases.

### Polymorph S35

The phonons are the learned potential's, from a supercell of 3536 atoms and a mesh of 10×8×6 wave vectors. Distances are those of its static structure, with no thermal expansion.

#### Near contacts

Each row is a set of contacts that symmetry makes equal, in the first shell of its two elements. Two elements are listed if their shortest distance is within 1.25 times the larger of their nearest-neighbour distances. A shell ends at the widest gap in their distances that begins within 1.35 times the shortest. σ² is in Å². The last column is the share of the two atoms' separate motion at 300 K that their moving together removes.

| Pair | Length (Å) | In the primitive cell | σ² at 20 K | σ² at 100 K | σ² at 200 K | σ² at 300 K | σ² at 450 K | σ² at 600 K | Correlation |
| --- | --- | --- | --- | --- | --- | --- | --- | --- | --- |
| H–H | 0.748 | 1 | 0.0078 | 0.0078 | 0.0078 | 0.0078 | 0.0078 | 0.0078 | 95% |
| H–H | 0.748 | 1 | 0.0078 | 0.0078 | 0.0078 | 0.0078 | 0.0078 | 0.0078 | 98% |
| Al–H | 1.632 | 1 | 0.0105 | 0.0105 | 0.0106 | 0.0106 | 0.0107 | 0.0111 | 73% |
| Al–H | 1.635 | 1 | 0.0105 | 0.0105 | 0.0105 | 0.0106 | 0.0107 | 0.0111 | 72% |
| Al–H | 1.653 | 1 | 0.0109 | 0.0109 | 0.0109 | 0.0110 | 0.0111 | 0.0115 | 72% |
| Al–H | 1.661 | 1 | 0.0111 | 0.0111 | 0.0111 | 0.0112 | 0.0114 | 0.0118 | 72% |
| Al–H | 1.681 | 1 | 0.0109 | 0.0110 | 0.0111 | 0.0113 | 0.0118 | 0.0126 | 62% |
| Al–H | 1.685 | 1 | 0.0110 | 0.0110 | 0.0112 | 0.0114 | 0.0119 | 0.0127 | 60% |
| Al–H | 1.688 | 1 | 0.0111 | 0.0111 | 0.0113 | 0.0115 | 0.0121 | 0.0129 | 62% |
| Al–H | 1.690 | 1 | 0.0112 | 0.0112 | 0.0114 | 0.0116 | 0.0122 | 0.0130 | 60% |
| Al–H | 1.711 | 1 | 0.0117 | 0.0117 | 0.0119 | 0.0121 | 0.0128 | 0.0137 | 59% |
| Al–H | 1.716 | 1 | 0.0117 | 0.0118 | 0.0119 | 0.0123 | 0.0130 | 0.0139 | 59% |
| Al–H | 1.716 | 1 | 0.0116 | 0.0116 | 0.0119 | 0.0123 | 0.0131 | 0.0142 | 67% |
| Al–H | 1.718 | 1 | 0.0118 | 0.0119 | 0.0121 | 0.0124 | 0.0131 | 0.0141 | 60% |
| Al–H | 1.722 | 1 | 0.0126 | 0.0126 | 0.0127 | 0.0129 | 0.0135 | 0.0145 | 69% |
| Al–H | 1.724 | 1 | 0.0118 | 0.0119 | 0.0121 | 0.0125 | 0.0134 | 0.0145 | 68% |
| Al–H | 1.726 | 1 | 0.0121 | 0.0121 | 0.0123 | 0.0127 | 0.0134 | 0.0145 | 60% |
| Al–H | 1.727 | 1 | 0.0127 | 0.0128 | 0.0129 | 0.0131 | 0.0137 | 0.0147 | 68% |
| Al–H | 1.728 | 1 | 0.0116 | 0.0117 | 0.0119 | 0.0123 | 0.0131 | 0.0142 | 57% |
| Al–H | 1.732 | 1 | 0.0120 | 0.0121 | 0.0123 | 0.0128 | 0.0137 | 0.0149 | 59% |
| Al–H | 1.737 | 1 | 0.0118 | 0.0119 | 0.0122 | 0.0126 | 0.0134 | 0.0146 | 55% |
| Al–H | 1.737 | 1 | 0.0121 | 0.0122 | 0.0124 | 0.0129 | 0.0138 | 0.0150 | 60% |
| Al–H | 1.738 | 1 | 0.0119 | 0.0120 | 0.0123 | 0.0126 | 0.0135 | 0.0146 | 55% |
| Al–H | 1.738 | 1 | 0.0119 | 0.0120 | 0.0122 | 0.0127 | 0.0136 | 0.0148 | 56% |
| Al–H | 1.739 | 1 | 0.0119 | 0.0120 | 0.0123 | 0.0127 | 0.0136 | 0.0148 | 55% |
| Al–H | 1.739 | 1 | 0.0125 | 0.0126 | 0.0128 | 0.0132 | 0.0141 | 0.0154 | 59% |
| Al–H | 1.739 | 1 | 0.0124 | 0.0125 | 0.0128 | 0.0132 | 0.0141 | 0.0154 | 58% |
| Al–H | 1.743 | 1 | 0.0122 | 0.0122 | 0.0125 | 0.0129 | 0.0138 | 0.0150 | 54% |
| Al–H | 1.746 | 1 | 0.0121 | 0.0122 | 0.0125 | 0.0129 | 0.0138 | 0.0150 | 54% |
| Al–H | 1.747 | 1 | 0.0121 | 0.0122 | 0.0125 | 0.0129 | 0.0138 | 0.0150 | 54% |
| Al–H | 1.749 | 1 | 0.0126 | 0.0127 | 0.0130 | 0.0135 | 0.0146 | 0.0160 | 65% |
| Al–H | 1.754 | 1 | 0.0132 | 0.0132 | 0.0134 | 0.0137 | 0.0145 | 0.0157 | 58% |
| Al–H | 1.755 | 1 | 0.0132 | 0.0133 | 0.0135 | 0.0138 | 0.0146 | 0.0158 | 57% |
| Al–H | 1.755 | 1 | 0.0132 | 0.0133 | 0.0135 | 0.0138 | 0.0146 | 0.0158 | 58% |
| Al–H | 1.764 | 1 | 0.0137 | 0.0137 | 0.0139 | 0.0143 | 0.0153 | 0.0167 | 65% |
| Al–H | 1.765 | 1 | 0.0131 | 0.0132 | 0.0136 | 0.0142 | 0.0155 | 0.0172 | 66% |
| Al–H | 1.767 | 1 | 0.0136 | 0.0137 | 0.0139 | 0.0143 | 0.0152 | 0.0166 | 55% |
| Al–H | 1.778 | 1 | 0.0142 | 0.0143 | 0.0145 | 0.0150 | 0.0161 | 0.0177 | 63% |
| Cs–H | 2.834 | 1 | 0.0182 | 0.0204 | 0.0241 | 0.0282 | 0.0352 | 0.0429 | 44% |
| Cs–H | 2.912 | 1 | 0.0195 | 0.0226 | 0.0278 | 0.0336 | 0.0431 | 0.0534 | 40% |
| Cs–H | 2.918 | 1 | 0.0197 | 0.0226 | 0.0276 | 0.0332 | 0.0425 | 0.0525 | 40% |
| Cs–H | 2.953 | 1 | 0.0197 | 0.0237 | 0.0302 | 0.0372 | 0.0485 | 0.0606 | 39% |
| Cs–H | 2.964 | 1 | 0.0251 | 0.0280 | 0.0331 | 0.0395 | 0.0509 | 0.0634 | 40% |
| Cs–H | 2.965 | 1 | 0.0161 | 0.0199 | 0.0262 | 0.0328 | 0.0431 | 0.0538 | 37% |
| Cs–H | 3.005 | 1 | 0.0261 | 0.0302 | 0.0371 | 0.0454 | 0.0596 | 0.0750 | 41% |
| Cs–H | 3.031 | 1 | 0.0168 | 0.0213 | 0.0285 | 0.0361 | 0.0478 | 0.0601 | 32% |
| Cs–H | 3.094 | 1 | 0.0278 | 0.0331 | 0.0421 | 0.0525 | 0.0702 | 0.0890 | 24% |
| Cs–H | 3.119 | 1 | 0.0284 | 0.0352 | 0.0459 | 0.0582 | 0.0786 | 0.1002 | 26% |
| Cs–H | 3.129 | 1 | 0.0548 | 0.0606 | 0.0783 | 0.1025 | 0.1432 | 0.1858 | 32% |
| Cs–H | 3.136 | 1 | 0.0549 | 0.0594 | 0.0764 | 0.0998 | 0.1392 | 0.1806 | 38% |
| Cs–H | 3.140 | 1 | 0.0152 | 0.0212 | 0.0304 | 0.0401 | 0.0548 | 0.0699 | 20% |
| Cs–H | 3.187 | 1 | 0.0151 | 0.0216 | 0.0314 | 0.0417 | 0.0573 | 0.0731 | 15% |
| Cs–H | 3.222 | 1 | 0.0293 | 0.0384 | 0.0522 | 0.0675 | 0.0925 | 0.1188 | 16% |
| Cs–H | 3.289 | 1 | 0.0309 | 0.0420 | 0.0588 | 0.0772 | 0.1070 | 0.1381 | 10% |
| Cs–H | 3.305 | 1 | 0.0602 | 0.0744 | 0.1085 | 0.1489 | 0.2136 | 0.2800 | 19% |
| Cs–H | 3.370 | 1 | 0.0858 | 0.1139 | 0.1787 | 0.2524 | 0.3678 | 0.4853 | 27% |
| Cs–H | 3.380 | 1 | 0.0652 | 0.0825 | 0.1197 | 0.1644 | 0.2360 | 0.3096 | 12% |
| Cs–H | 3.423 | 1 | 0.0880 | 0.1189 | 0.1895 | 0.2688 | 0.3926 | 0.5183 | 22% |
| Cs–H | 3.586 | 1 | 0.1511 | 0.3049 | 0.5591 | 0.8235 | 1.2248 | 1.6281 | 1% |
| Cs–H | 3.693 | 1 | 0.0694 | 0.0957 | 0.1502 | 0.2120 | 0.3086 | 0.4070 | −3% |
| Cs–H | 3.699 | 1 | 0.0262 | 0.0351 | 0.0490 | 0.0640 | 0.0881 | 0.1131 | 10% |
| Cs–H | 3.731 | 1 | 0.0272 | 0.0367 | 0.0511 | 0.0669 | 0.0922 | 0.1186 | 11% |
| Hg–H | 2.686 | 1 | 0.0293 | 0.0350 | 0.0440 | 0.0549 | 0.0733 | 0.0931 | 30% |
| Hg–H | 2.703 | 1 | 0.0165 | 0.0218 | 0.0298 | 0.0381 | 0.0511 | 0.0646 | 31% |
| Hg–H | 2.738 | 1 | 0.0205 | 0.0247 | 0.0312 | 0.0384 | 0.0500 | 0.0626 | 29% |
| Hg–H | 2.771 | 1 | 0.0288 | 0.0381 | 0.0519 | 0.0673 | 0.0923 | 0.1186 | 20% |
| Hg–H | 2.788 | 1 | 0.0300 | 0.0403 | 0.0551 | 0.0718 | 0.0989 | 0.1272 | 23% |
| Hg–H | 2.828 | 1 | 0.0236 | 0.0295 | 0.0385 | 0.0485 | 0.0647 | 0.0820 | 29% |
| Hg–H | 2.880 | 1 | 0.0438 | 0.0561 | 0.0835 | 0.1154 | 0.1661 | 0.2179 | 51% |
| Hg–H | 2.902 | 1 | 0.0306 | 0.0395 | 0.0528 | 0.0679 | 0.0928 | 0.1191 | 23% |
| Hg–H | 3.010 | 1 | 0.0705 | 0.1083 | 0.1812 | 0.2602 | 0.3821 | 0.5055 | 41% |
| Hg–H | 3.052 | 1 | 0.0231 | 0.0369 | 0.0557 | 0.0751 | 0.1051 | 0.1359 | 12% |
| Hg–H | 3.054 | 1 | 0.0556 | 0.0750 | 0.1091 | 0.1493 | 0.2136 | 0.2798 | 21% |
| Hg–H | 3.069 | 1 | 0.0281 | 0.0354 | 0.0470 | 0.0601 | 0.0815 | 0.1042 | 20% |
| Hg–H | 3.092 | 1 | 0.0625 | 0.0772 | 0.1140 | 0.1577 | 0.2271 | 0.2983 | 34% |
| Hg–H | 3.259 | 1 | 0.0286 | 0.0438 | 0.0651 | 0.0877 | 0.1234 | 0.1601 | 12% |
| Hg–H | 3.302 | 1 | 0.0530 | 0.0597 | 0.0793 | 0.1052 | 0.1479 | 0.1925 | 57% |
| Hg–Hg | 3.065 | 1 | 0.0027 | 0.0064 | 0.0123 | 0.0183 | 0.0273 | 0.0363 | 88% |

Where a shell is narrow, a measurement sees its thermal σ² and the static variance of its lengths added together. By kind, and split at any gap of over 0.2 Å, these are:

| Pair | Contacts in the primitive cell | Mean length (Å) | Static variance (Å²) | Thermal σ² at 20 K (Å²) | At 300 K | Range of lengths (Å) | Range of σ² at 300 K |
| --- | --- | --- | --- | --- | --- | --- | --- |
| H–H | 2 | 0.748 | 0.0000 | 0.0078 | 0.0078 | 0.748 to 0.748 | 0.0078 to 0.0078 |
| Al–H | 36 | 1.723 | 0.0013 | 0.0121 | 0.0127 | 1.632 to 1.778 | 0.0106 to 0.0150 |
| Cs–H | 24 | 3.212 | 0.0673 | 0.0413 | 0.1178 | 2.834 to 3.731 | 0.0282 to 0.8235 |
| Hg–H | 15 | 2.942 | 0.0356 | 0.0363 | 0.0932 | 2.686 to 3.302 | 0.0381 to 0.2602 |
| Hg–Hg | 1 | 3.065 | 0.0000 | 0.0027 | 0.0183 | 3.065 to 3.065 | 0.0183 to 0.0183 |

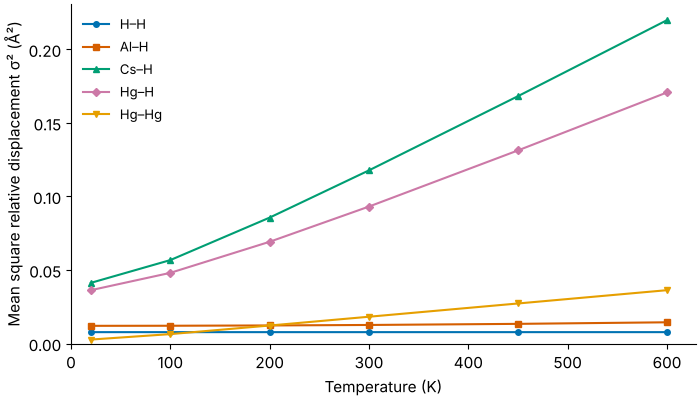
The mean σ² of each kind of near contact in S35. A stiff bond has a small value that rises slowly.

#### Pair distribution

Every pair within 13.5 Å adds a Gaussian of variance σ² at its distance. With ρᵢⱼ(r) the pairs of two elements per Å and per atom, each counted from both of its atoms, ρ the atoms per Å³ and w an element's weight, G(r) = Σ wᵢ·wⱼ·ρᵢⱼ(r)/(⟨w⟩²·r) − 4πr·ρ. Here ρ = 1/12.449. For X-rays w is taken as the atomic number. At 300 K, in 1/Å²:

| r (Å) | X-rays |
| --- | --- |
| 1.20 | −1.21 |
| 1.30 | −1.31 |
| 1.40 | −1.40 |
| 1.50 | −1.43 |
| 1.60 | −1.33 |
| 1.70 | −1.26 |
| 1.80 | −1.47 |
| 1.90 | −1.78 |
| 2.00 | −1.98 |
| 2.10 | −2.10 |
| 2.20 | −2.18 |
| 2.30 | −2.24 |
| 2.40 | −2.29 |
| 2.50 | −2.31 |
| 2.60 | −2.13 |
| 2.70 | −1.92 |
| 2.80 | −1.80 |
| 2.90 | −0.84 |
| 3.00 | 0.45 |
| 3.10 | 1.13 |
| 3.20 | 0.88 |
| 3.30 | 0.19 |
| 3.40 | 1.01 |
| 3.50 | 3.28 |
| 3.60 | 4.95 |
| 3.70 | 4.73 |
| 3.80 | 3.20 |
| 3.90 | 1.36 |
| 4.00 | −0.23 |
| 4.10 | −1.34 |
| 4.20 | −1.96 |
| 4.30 | −2.28 |
| 4.40 | −2.35 |
| 4.50 | −2.09 |
| 4.60 | −1.49 |
| 4.70 | −0.62 |
| 4.80 | 0.32 |
| 4.90 | 0.90 |
| 5.00 | 0.85 |
| 5.10 | 0.52 |
| 5.20 | 0.23 |
| 5.30 | 0.01 |
| 5.40 | −0.14 |
| 5.50 | −0.20 |
| 5.60 | −0.15 |
| 5.70 | 0.06 |
| 5.80 | 0.25 |
| 5.90 | 0.17 |
| 6.00 | −0.10 |
| 6.10 | −0.41 |
| 6.20 | −0.73 |
| 6.30 | −1.02 |
| 6.40 | −1.31 |
| 6.50 | −1.57 |
| 6.60 | −1.64 |
| 6.70 | −1.45 |
| 6.80 | −1.00 |
| 6.90 | −0.34 |
| 7.00 | 0.39 |
| 7.10 | 1.00 |
| 7.20 | 1.38 |
| 7.30 | 1.57 |
| 7.40 | 1.69 |
| 7.50 | 1.94 |
| 7.60 | 2.30 |
| 7.70 | 2.57 |
| 7.80 | 2.51 |
| 7.90 | 1.93 |
| 8.00 | 0.81 |

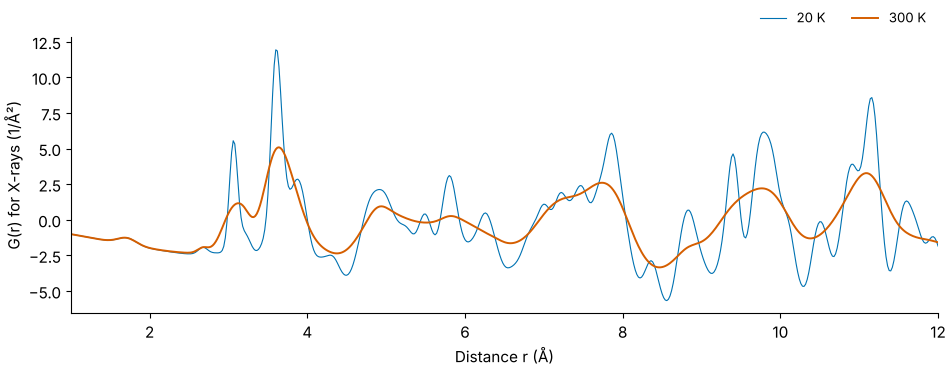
The reduced pair distribution function of S35 at 20 and 300 K, weighted for X-rays. The peaks' widths come from harmonic vibration alone, with no instrument's blur.

#### Kinetic energies and isotopes

An atom's kinetic energy K is half of its share of every mode's energy, and its mean force constant is its mass times its mean square angular frequency. K exceeds the classical 3kT/2 by an amount that, when hot, goes as the force constant over the mass, so among one element's sites the stiffest draws the heavy isotopes most. Modes too soft to count elsewhere are given their classical energy here. For a nominal isotope one unit heavier than the element's mean mass m, whether or not it has one, ln β = (K/kT − 3/2)/(m + 1), to first order in the mass. For the first site below at 300 K that is (95.805/25.852 − 1.5)/(1.01 + 1) = 1098.55×10⁻³. Between two phases at equilibrium the difference of their 1000 ln β is the vibrational part of the fractionation, per thousand. In the heaviest elements the nucleus's size matters more.

| Element | Atoms | Nearest neighbour (Å) | K at 20 K (meV) | K at 300 K | K at 600 K | Force constant (N/m) | 1000 ln β at 300 K | At 600 K |
| --- | --- | --- | --- | --- | --- | --- | --- | --- |
| H | 1 | 1.661 | 91.914 | 95.805 | 115.019 | 70 | 1098.55 | 360.84 |
| H | 1 | 0.748 | 84.963 | 103.137 | 133.418 | 186 | 1239.81 | 538.06 |
| H | 1 | 1.690 | 106.316 | 109.141 | 125.238 | 92 | 1355.46 | 459.27 |
| H | 1 | 0.748 | 87.285 | 103.328 | 133.385 | 186 | 1243.47 | 537.74 |
| H | 1 | 1.754 | 107.831 | 109.784 | 124.257 | 86 | 1367.85 | 449.82 |
| H | 1 | 1.727 | 109.054 | 111.020 | 125.321 | 89 | 1391.65 | 460.07 |
| H | 1 | 1.711 | 107.508 | 110.077 | 125.596 | 92 | 1373.50 | 462.72 |
| H | 1 | 1.739 | 99.649 | 102.812 | 120.043 | 80 | 1233.53 | 409.23 |
| H | 1 | 1.716 | 106.773 | 109.417 | 125.034 | 90 | 1360.78 | 457.30 |
| H | 1 | 1.716 | 102.360 | 105.553 | 122.610 | 87 | 1286.34 | 433.96 |
| H | 1 | 1.685 | 106.447 | 109.342 | 125.507 | 93 | 1359.32 | 461.85 |
| H | 1 | 1.632 | 90.481 | 95.036 | 115.103 | 72 | 1083.75 | 361.65 |
| H | 1 | 1.653 | 92.653 | 96.527 | 115.642 | 72 | 1112.47 | 366.84 |
| H | 1 | 0.748 | 87.560 | 103.648 | 133.667 | 187 | 1249.64 | 540.46 |
| H | 1 | 1.688 | 106.046 | 108.982 | 125.197 | 92 | 1352.40 | 458.88 |
| H | 1 | 1.681 | 107.160 | 110.118 | 126.221 | 95 | 1374.28 | 468.73 |
| H | 1 | 1.755 | 108.693 | 110.638 | 124.969 | 88 | 1384.30 | 456.68 |
| H | 1 | 1.722 | 110.463 | 112.467 | 126.578 | 92 | 1419.54 | 472.18 |
| H | 1 | 1.718 | 106.226 | 108.842 | 124.569 | 89 | 1349.70 | 452.82 |
| H | 1 | 1.739 | 100.442 | 103.591 | 120.745 | 82 | 1248.55 | 415.99 |
| H | 1 | 1.726 | 105.780 | 108.417 | 124.204 | 89 | 1341.52 | 449.31 |
| H | 1 | 1.724 | 101.689 | 104.841 | 121.927 | 85 | 1272.63 | 427.38 |
| H | 1 | 0.748 | 87.600 | 104.071 | 134.069 | 188 | 1257.78 | 544.33 |
| H | 1 | 1.635 | 89.599 | 94.361 | 114.688 | 71 | 1070.73 | 357.65 |
| Al | 1 | 1.661 | 28.050 | 47.727 | 82.744 | 241 | 12.37 | 3.59 |
| Al | 1 | 1.681 | 27.789 | 47.294 | 82.423 | 225 | 11.77 | 3.36 |
| Al | 1 | 1.635 | 27.270 | 47.259 | 82.464 | 229 | 11.72 | 3.39 |
| Al | 1 | 1.653 | 28.032 | 47.676 | 82.712 | 240 | 12.30 | 3.56 |
| Al | 1 | 1.685 | 28.267 | 47.445 | 82.510 | 230 | 11.98 | 3.42 |
| Al | 1 | 1.632 | 27.487 | 47.359 | 82.523 | 232 | 11.86 | 3.43 |
| Cs | 1 | 2.834 | 5.571 | 39.085 | 77.712 | 33 | 0.09 | 0.02 |
| Cs | 1 | 2.918 | 5.251 | 39.033 | 77.685 | 27 | 0.07 | 0.02 |
| Hg | 1 | 2.686 | 4.446 | 38.947 | 77.641 | 27 | 0.03 | 0.01 |
| Hg | 1 | 2.771 | 4.310 | 38.932 | 77.633 | 25 | 0.03 | 0.01 |

### Limits

As a test, six supercells were drawn from the harmonic phonons' own distribution of displacements, with zero-point motion. This is the rms force that the harmonic constants miss in them, as a share of the whole, at the first of 100, 300 and 600 K where it passes 40%. The test's supercell is smaller than the phonons', and has harmonic constants of its own. A large share need not shift an element's mean frequency much.

| T (K) | All atoms of S35 | H | Al | Cs | Hg |
| --- | --- | --- | --- | --- | --- |
| 100 | 79% | 85% | 43% | 53% | 40% |

The motion is harmonic, so the peaks are symmetric. These values have no error bar of their own. In S35 79% of the rms force at 100 K isn't harmonic, so its values at that temperature and above are rough. No separate long-range electric term is added to the phonons, so the splitting of longitudinal from transverse optical modes is missing at Γ and rough near it. The Cs–H shell has no clear end, as the next distance after 3.731 Å is 3.896 Å. The Hg–H shell has no clear end, as the next distance after 3.302 Å is 3.532 Å. A shell ends at the widest gap in its distances that begins within 1.35 times the shortest. For loose contacts a small change of structure can move that end far, so their counts and means can't be compared between polymorphs. The Hg–H contacts stop at 3.302 Å, and the next is at 3.532 Å. No G(r) is given for neutrons, since the mean scattering length that divides it is near zero or isn't tabulated. Hydrogen's ln β is rough, since it is first order in a mass that doubles.

## Optical properties of CsAl3HgH12 in polymorph S35

It is one ordered structure, in space group P1.

#### Set-up

The cell has 34 atoms, and these vectors in Å, which fix the axes x, y and z and all fractional coordinates: a₁ = (5.8416, 0.0084, -0.0030); a₂ = (-0.1686, 7.9105, -0.0026); a₃ = (-0.2646, -1.6577, 9.2561). The ground state is that of r²SCAN+rVV10 in VASP, at 600 eV on a 3×2×2 mesh, with 100 valence electrons.

```
       N       E                     dE             d eps       ncg     rms          rms(c)
DAV:   1    -0.275661834054E+03   -0.27566E+03   -0.34716E+00  1560   0.101E+01    0.396E+00
DAV:   2    -0.275645197825E+03    0.16636E-01   -0.25376E-01  2088   0.295E+00    0.315E+00
DAV:   3    -0.275636228395E+03    0.89694E-02   -0.10936E-01  2032   0.227E+00    0.603E-01
DAV:   4    -0.275634895038E+03    0.13334E-02   -0.32115E-02  1944   0.128E+00    0.626E-01
DAV:   5    -0.275635105323E+03   -0.21028E-03   -0.23783E-03  2120   0.239E-01    0.303E-01
DAV:   6    -0.275635193375E+03   -0.88053E-04   -0.54854E-04  2128   0.194E-01    0.184E-01
DAV:   7    -0.275635310446E+03   -0.11707E-03   -0.13201E-04  1752   0.652E-02    0.437E-02
DAV:   8    -0.275635286268E+03    0.24178E-04   -0.35083E-05  1480   0.345E-02    0.253E-02
DAV:   9    -0.275635281822E+03    0.44460E-05   -0.11878E-05  1040   0.185E-02
   1 F= -.27563528E+03 E0= -.27563528E+03  d E =-.425859E-54
```

Its density was then held while many empty bands were found on other meshes. ε₂ is the sum of the squared dipoles of all the vertical transitions at each energy, integrated by tetrahedra, and ε₁ follows from it by the Kramers–Kronig relation. This treats electrons and holes as independent, so it has no excitons, no local fields and no transitions that need a phonon. These are the optical run's main settings.

```
ENCUT = 600
NBANDS = 181
ISMEAR = -5
SIGMA = 0.03
METAGGA = R2SCAN
LUSE_VDW = True
BPARAM = 11.95
CPARAM = 0.0093
ICHARG = 11
LOPTICS = True
OMEGAMAX = 120
NEDOS = 12001
CSHIFT = 1e-06
```

#### Convergence

On the 4×3×2 mesh VASP's real part begins with the static tensor:

```
  frequency dependent      REAL DIELECTRIC FUNCTION (independent particle, no local field effects) density-density
     E(ev)        X           Y           Z          XY          YZ          ZX
    0.000000    3.990957    4.256525    3.848401    0.001470   -0.059707   -0.010221
```

On the 5×4×3 mesh VASP's real part begins with the static tensor:

```
  frequency dependent      REAL DIELECTRIC FUNCTION (independent particle, no local field effects) density-density
     E(ev)        X           Y           Z          XY          YZ          ZX
    0.000000    3.998959    4.268586    3.851102    0.002049   -0.058386   -0.010533
```

| Mesh | Distinct points | Bands | Complete to (eV) | Least direct gap (eV) | ε₁(0) along x | Along y | Along z | Mean |
| --- | --- | --- | --- | --- | --- | --- | --- | --- |
| 4×3×2 | 14 | 184 | 23.23 | 3.324 | 3.991 | 4.256 | 3.848 | 4.032 |
| 5×4×3 | 31 | 192 | 24.1 | 3.303 | 3.999 | 4.269 | 3.851 | 4.040 |

A run is complete up to its top band's lowest level, measured from the valence top. VASP rounds the number of bands up to suit its processors, so two meshes can have unlike numbers. The finer mesh is the one used from here on. As a check, the static limit was also summed directly from the dipoles at the mesh's points, as ε = 1 + (8π e²/V) Σ w r²/ΔE, where r² is the squared dipole as a mean over x, y and z, with e² = 14.400 eV Å, V = 427.70 Å³ and w each point's weight with its spins. That gives 4.045, against 4.040 from VASP. Up to 21 eV, where both runs are complete, this sum is 3.991 on the coarser mesh and 3.992 on the finer. The table shows how this sum and the oscillator strengths build up with the transitions' energy.

| Up to (eV) | ε₁(0) so far | Electrons' worth of strength |
| --- | --- | --- |
| 4 | 1.285 | 1.14 |
| 5 | 1.665 | 3.58 |
| 6 | 2.148 | 8.11 |
| 7 | 2.598 | 14.00 |
| 8 | 2.978 | 20.60 |
| 9 | 3.267 | 27.02 |
| 10 | 3.453 | 32.19 |
| 11 | 3.564 | 35.96 |
| 12 | 3.653 | 39.64 |
| 14 | 3.792 | 46.87 |
| 16 | 3.889 | 53.59 |
| 18 | 3.950 | 59.00 |
| 20 | 3.982 | 62.51 |
| 22 | 4.001 | 65.09 |
| 24 | 4.016 | 67.52 |
| 26 | 4.028 | 69.82 |
| 28 | 4.037 | 71.83 |
| 30 | 4.043 | 73.40 |
| all | 4.045 | 74.97 |

A complete set of bands would give about the cell's 100 electrons, so 25 are missing, all in transitions above 24.1 eV. One electron's strength at the energy ΔE adds (4π e² ħ²/mV)/ΔE² = 3.22 eV²/ΔE² to the static permittivity. So the permittivity here is too low, by at most 25 × 3.22/24.1² = 0.14, and by less as far as those transitions lie higher.

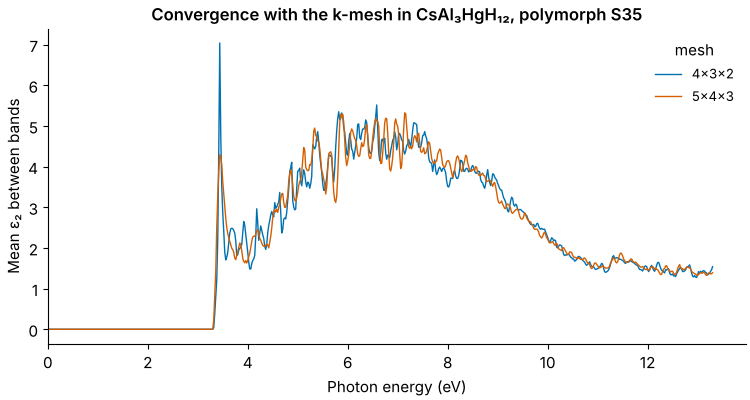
The mean ε₂ of transitions between bands on each k-mesh, as calculated, with no shift and no further smoothing.

#### The gap

The band edges were sought on the finer mesh and in a further run at the held density, at Γ and at the band edges' own points. These are VASP's levels in eV round the gap, where the edges and the least direct gap lie.

```
 k-point    25 :      -0.4000    0.5000    0.3333
  band No.  band energies     occupation
     49       0.1209      2.00000
     50       0.9943      2.00000
     51       4.3293      0.00000
     52       4.4617      0.00000
 k-point     3 :       0.0000    0.0000    0.0000
  band No.  band energies     occupation
     49       0.2939      2.00000
     50       0.5485      2.00000
     51       3.9540      0.00000
     52       4.3478      0.00000
 k-point     1 :       0.4000    0.5000    0.3333
  band No.  band energies     occupation
     49       0.0969      2.00000
     50       0.9884      2.00000
     51       4.2913      0.00000
     52       4.5763      0.00000
```

So r²SCAN+rVV10 has the valence top at (-0.4, 0.5, 0.333) and the conduction bottom at Γ, and its gap is 3.9540 − 0.9943 = 2.960 eV. The least direct gap is 3.303 eV, at (0.4, 0.5, 0.333).

A semilocal functional tends to make gaps too narrow, so the levels were calculated again in the hybrid HSE06. A gap needs fewer k-points than a spectrum does. It was run at 500 eV on a 3×2×2 mesh, with the band edges' own points added at no weight where the mesh lacks them. r²SCAN was run first with the same settings and no rVV10, to give the starting orbitals and a gap to compare with.

```
 k-point     4 :       0.3333    0.5000    0.0000
  band No.  band energies     occupation
     49       0.0895      2.00000
     50       0.9747      2.00000
     51       4.4795      0.00000
     52       4.7275      0.00000
 k-point     1 :       0.0000    0.0000    0.0000
  band No.  band energies     occupation
     49       0.3078      2.00000
     50       0.5602      2.00000
     51       4.0165      0.00000
     52       4.4114      0.00000
 k-point     9 :       0.5000    0.3333    0.3333
  band No.  band energies     occupation
     49       0.1634      2.00000
     50       0.9431      2.00000
     51       4.2958      0.00000
     52       4.5831      0.00000
```

Its gap is 4.0165 − 0.9747 = 3.042 eV, and its least direct gap among these few points 3.353 eV. The hybrid then took these settings and cycles.

```
ENCUT = 500
NBANDS = 72
GGA = PE
LHFCALC = True
HFSCREEN = 0.20787
PRECFOCK = Fast
```

```
       N       E                     dE             d eps       ncg     rms          rms(c)
DAV:   1    -0.126847452074E+03   -0.12685E+03   -0.26611E+00  1432   0.671E+00    0.211E+01
DAV:   2    -0.126872961552E+03   -0.25509E-01   -0.17013E-01  2096   0.185E+00    0.190E+01
DAV:   3    -0.126868069030E+03    0.48925E-02   -0.89272E-03  1880   0.455E-01    0.152E+01
DAV:   4    -0.126865315530E+03    0.27535E-02   -0.23484E-03  1544   0.196E-01    0.116E+01
DAV:   5    -0.126864168562E+03    0.11470E-02   -0.13644E-03  1368   0.135E-01    0.884E+00
DAV:   6    -0.126863697680E+03    0.47088E-03   -0.53759E-04  1032   0.924E-02    0.666E+00
DAV:   7    -0.126863494923E+03    0.20276E-03   -0.24719E-04   976   0.842E-02
   1 F= -.12686349E+03 E0= -.12686349E+03  d E =-.150750E-27
```

These are its levels at every point that was run.

```
 k-point     1 :       0.0000    0.0000    0.0000
  band No.  band energies     occupation
     49       0.0096      2.00000
     50       0.3531      2.00000
     51       4.1342      0.00000
     52       4.5794      0.00000
 k-point     2 :       0.3333    0.0000    0.0000
  band No.  band energies     occupation
     49      -0.2373      2.00000
     50       0.3008      2.00000
     51       4.4749      0.00000
     52       4.8730      0.00000
 k-point     3 :       0.0000    0.5000    0.0000
  band No.  band energies     occupation
     49      -0.2102      2.00000
     50       0.6372      2.00000
     51       4.3935      0.00000
     52       4.5664      0.00000
 k-point     4 :       0.3333    0.5000    0.0000
  band No.  band energies     occupation
     49      -0.2830      2.00000
     50       0.8066      2.00000
     51       4.6160      0.00000
     52       4.8673      0.00000
 k-point     5 :       0.0000    0.0000    0.5000
  band No.  band energies     occupation
     49      -0.0217      2.00000
     50       0.2492      2.00000
     51       4.3960      0.00000
     52       4.5414      0.00000
 k-point     6 :       0.3333    0.0000    0.5000
  band No.  band energies     occupation
     49      -0.1413      2.00000
     50       0.2531      2.00000
     51       4.4751      0.00000
     52       4.7561      0.00000
 k-point     7 :       0.0000    0.5000    0.5000
  band No.  band energies     occupation
     49      -0.1480      2.00000
     50       0.6666      2.00000
     51       4.3108      0.00000
     52       4.4632      0.00000
 k-point     8 :       0.3333    0.5000    0.5000
  band No.  band energies     occupation
     49      -0.2816      2.00000
     50       0.7928      2.00000
     51       4.4709      0.00000
     52       4.7008      0.00000
 k-point     9 :       0.5000    0.3333    0.3333
  band No.  band energies     occupation
     49      -0.2355      2.00000
     50       0.7558      2.00000
     51       4.4188      0.00000
     52       4.7303      0.00000
```

The valence top lies at (0.333, 0.5, 0) and the conduction bottom at Γ, so the gap is 4.1342 − 0.8066 = 3.328 eV. Among these points the least direct gap is 3.644 eV, at (0, 0.5, 0.5). At the same settings the hybrid thus changes the gap by +0.286 eV. Those settings, with no rVV10, a lower cutoff and fewer points, take the gap from r²SCAN+rVV10's 2.960 to 3.042 eV, which no error bar here covers. Against the gap of the spectrum's own bands, HSE06's lies 3.3276 − 2.9597 = 0.3679 eV higher. Moving all their empty levels up by that puts their least direct gap at 3.303 + 0.368 = 3.67 eV.

For an error bar both were run again on a 2×2×1 mesh. First r²SCAN, then HSE06:

```
 k-point     4 :       0.5000    0.5000    0.0000
  band No.  band energies     occupation
     49       0.1365      2.00000
     50       1.0147      2.00000
     51       4.4674      0.00000
     52       4.6896      0.00000
 k-point     1 :       0.0000    0.0000    0.0000
  band No.  band energies     occupation
     49       0.3054      2.00000
     50       0.5649      2.00000
     51       4.0178      0.00000
     52       4.4103      0.00000
```

```
 k-point     4 :       0.5000    0.5000    0.0000
  band No.  band energies     occupation
     49      -0.2561      2.00000
     50       0.8400      2.00000
     51       4.6039      0.00000
     52       4.8453      0.00000
 k-point     1 :       0.0000    0.0000    0.0000
  band No.  band energies     occupation
     49       0.0065      2.00000
     50       0.3409      2.00000
     51       4.1406      0.00000
     52       4.5810      0.00000
```

Here the gaps are 4.0178 − 1.0147 = 3.003 eV and 4.1406 − 0.8400 = 3.301 eV, so the hybrid's change is +0.298 eV. HSE06's gaps on the two meshes differ by |3.3276 − 3.3006| = 0.0270 eV.

Heavy atoms' orbitals make up part of the band edges, so r²SCAN was also run with spinors and spin–orbit coupling, self-consistently on a 2×2×2 mesh with the band edges' own points added. These are the edges without the coupling, and then with it, where each level holds one electron.

```
 k-point     8 :       0.5000    0.5000    0.5000
  band No.  band energies     occupation
     49       0.1666      2.00000
     50       1.0337      2.00000
     51       4.3122      0.00000
     52       4.5351      0.00000
 k-point     1 :       0.0000    0.0000    0.0000
  band No.  band energies     occupation
     49       0.3105      2.00000
     50       0.5650      2.00000
     51       4.0177      0.00000
     52       4.4129      0.00000
```

```
 k-point     8 :       0.5000    0.5000    0.5000
  band No.  band energies     occupation
     97       0.1664      1.00000
     98       0.1664      1.00000
     99       1.0288      1.00000
    100       1.0288      1.00000
    101       4.1883      0.00000
    102       4.1883      0.00000
    103       4.5337      0.00000
    104       4.5337      0.00000
 k-point     1 :       0.0000    0.0000    0.0000
  band No.  band energies     occupation
     97       0.3064      1.00000
     98       0.3064      1.00000
     99       0.5600      1.00000
    100       0.5600      1.00000
    101       3.9599      0.00000
    102       3.9599      0.00000
    103       4.3404      0.00000
    104       4.3404      0.00000
```

The gap goes from 4.0177 − 1.0337 = 2.984 eV to 3.9599 − 1.0288 = 2.931 eV, a change of -0.053 eV. Added to HSE06's gap, that gives 3.27 eV. The spectrum below leaves the coupling out.

#### Which transitions are allowed

A transition's oscillator strength along an axis is f = ΔE |r|² / (ħ²/2m), with r the dipole between its two states, read from VASP's file WAVEDER. It is added up over degenerate levels, for one spin. ħ²/2m is 3.810 eV Å². Here and below, physical constants are CODATA's. V1 is the highest filled band and C1 the lowest empty one. Here a transition counts as allowed if f reaches 0.05 along some axis, as forbidden if it stays under 0.001, and as weak in between. These are the lowest at the points of the further run, among those from at most the 11 highest filled bands to at most the 7 lowest empty ones, with r²SCAN+rVV10's own energies.

At (0.4, 0.5, 0.333):

| ΔE (eV) | From | To | r² along x, y, z (Å²) | f along x | f along y | f along z | Kind |
| --- | --- | --- | --- | --- | --- | --- | --- |
| 3.303 | V1 (Hg s 47% and H s 34%) | C1 (Hg p 56%) | 0.0368, 1.8400, 0.1980 | 0.0319 | 1.5951 | 0.1716 | allowed |
| 3.588 | V1 (Hg s 47% and H s 34%) | C2 (Hg p 32%, Al s 18% and Cs d 15%) | 0.0311, 0.0314, 0.1406 | 0.0293 | 0.0295 | 0.1324 | allowed |
| 3.781 | V1 (Hg s 47% and H s 34%) | C3 (Hg p 34%, Cs d 14%, Al s 11% and Cs s 11%) | 0.0097, 0.7119, 0.0654 | 0.0097 | 0.7064 | 0.0649 | allowed |
| 4.085 | V1 (Hg s 47% and H s 34%) | C4 (Hg p 38%, Al s 13%, Cs d 13% and H s 12%) | 0.1207, 0.0665, 0.0503 | 0.1294 | 0.0713 | 0.0540 | allowed |
| 4.194 | V2 (H s 87%) | C1 (Hg p 56%) | 0.0098, 0.0465, 0.0034 | 0.0108 | 0.0512 | 0.0037 | allowed |
| 4.237 | V1 (Hg s 47% and H s 34%) | C5 (Al s 29%, Hg p 18%, Al p 17% and H s 10%) | 0.0847, 0.2007, 0.0326 | 0.0942 | 0.2232 | 0.0363 | allowed |
| 4.339 | V3 (H s 75% and Hg s 12%) | C1 (Hg p 56%) | 0.0192, 0.0229, 0.1101 | 0.0219 | 0.0261 | 0.1254 | allowed |
| 4.479 | V2 (H s 87%) | C2 (Hg p 32%, Al s 18% and Cs d 15%) | 0.0144, 0.0123, 0.0173 | 0.0170 | 0.0144 | 0.0203 | weak |
| 4.495 | V1 (Hg s 47% and H s 34%) | C6 (Hg p 24%, Al s 23%, Al p 18%, H s 11% and Cs d 11%) | 0.0162, 0.0062, 0.0562 | 0.0192 | 0.0073 | 0.0664 | allowed |
| 4.624 | V3 (H s 75% and Hg s 12%) | C2 (Hg p 32%, Al s 18% and Cs d 15%) | 0.0120, 0.0151, 0.0104 | 0.0145 | 0.0183 | 0.0126 | weak |
| 4.645 | V1 (Hg s 47% and H s 34%) | C7 (Hg p 24%, Al s 23%, Al p 15%, H s 14% and Cs d 10%) | 0.0542, 0.1970, 0.1249 | 0.0661 | 0.2401 | 0.1522 | allowed |
| 4.672 | V2 (H s 87%) | C3 (Hg p 34%, Cs d 14%, Al s 11% and Cs s 11%) | 0.0038, 0.0414, 0.0209 | 0.0047 | 0.0508 | 0.0256 | allowed |

At (0.5, 0.333, 0.333):

| ΔE (eV) | From | To | r² along x, y, z (Å²) | f along x | f along y | f along z | Kind |
| --- | --- | --- | --- | --- | --- | --- | --- |
| 3.308 | V1 (Hg s 45% and H s 38%) | C1 (Hg p 54% and Cs d 10%) | 0.0070, 1.8054, 0.1201 | 0.0061 | 1.5674 | 0.1043 | allowed |
| 3.585 | V1 (Hg s 45% and H s 38%) | C2 (Hg p 30%, Al s 20%, Cs d 12% and Cs s 11%) | 0.0386, 0.0046, 0.1064 | 0.0363 | 0.0043 | 0.1001 | allowed |
| 3.960 | V1 (Hg s 45% and H s 38%) | C3 (Hg p 32%, Al s 16%, Cs d 16% and Al p 11%) | 0.0152, 0.7172, 0.2826 | 0.0158 | 0.7455 | 0.2938 | allowed |
| 4.086 | V2 (H s 88%) | C1 (Hg p 54% and Cs d 10%) | 0.0004, 0.0282, 0.0110 | 0.0005 | 0.0303 | 0.0118 | weak |
| 4.181 | V1 (Hg s 45% and H s 38%) | C4 (Hg p 32%, Al p 18%, Al s 16% and Cs d 10%) | 0.0821, 0.0307, 0.0280 | 0.0901 | 0.0337 | 0.0307 | allowed |
| 4.268 | V3 (H s 68% and Hg s 18%) | C1 (Hg p 54% and Cs d 10%) | 0.0057, 0.0755, 0.1454 | 0.0064 | 0.0846 | 0.1629 | allowed |
| 4.364 | V2 (H s 88%) | C2 (Hg p 30%, Al s 20%, Cs d 12% and Cs s 11%) | 0.0051, 0.0193, 0.0224 | 0.0059 | 0.0221 | 0.0257 | weak |
| 4.418 | V1 (Hg s 45% and H s 38%) | C5 (Hg p 25%, Al s 20% and Al p 18%) | 0.0235, 0.0048, 0.0930 | 0.0272 | 0.0055 | 0.1078 | allowed |
| 4.545 | V3 (H s 68% and Hg s 18%) | C2 (Hg p 30%, Al s 20%, Cs d 12% and Cs s 11%) | 0.0054, 0.0108, 0.0538 | 0.0064 | 0.0128 | 0.0642 | allowed |
| 4.583 | V1 (Hg s 45% and H s 38%) | C6 (Hg p 30%, Al s 22%, H s 13% and Al p 11%) | 0.0144, 0.0252, 0.0871 | 0.0173 | 0.0303 | 0.1048 | allowed |
| 4.683 | V1 (Hg s 45% and H s 38%) | C7 (Al p 20%, Hg p 20%, Al s 18%, Cs d 16% and H s 10%) | 0.1812, 0.1097, 0.0580 | 0.2227 | 0.1349 | 0.0712 | allowed |
| 4.732 | V4 (H s 86%) | C1 (Hg p 54% and Cs d 10%) | 0.0898, 0.0088, 0.0009 | 0.1115 | 0.0109 | 0.0011 | allowed |

At Γ:

| ΔE (eV) | From | To | r² along x, y, z (Å²) | f along x | f along y | f along z | Kind |
| --- | --- | --- | --- | --- | --- | --- | --- |
| 3.405 | V1 (H s 51% and Hg s 37%) | C1 (Al s 34%, Hg p 27% and Cs s 10%) | 0.0066, 0.1089, 0.0438 | 0.0059 | 0.0974 | 0.0391 | allowed |
| 3.660 | V2 (H s 51% and Hg s 35%) | C1 (Al s 34%, Hg p 27% and Cs s 10%) | 0.0924, 0.0329, 0.0557 | 0.0888 | 0.0316 | 0.0535 | allowed |
| 3.799 | V1 (H s 51% and Hg s 37%) | C2 (Hg p 51%, Cs d 13% and H s 12%) | 0.5248, 0.0555, 0.0517 | 0.5233 | 0.0554 | 0.0515 | allowed |
| 3.929 | V1 (H s 51% and Hg s 37%) | C3 (Hg p 54% and Cs d 15%) | 0.0141, 0.2429, 0.1483 | 0.0145 | 0.2505 | 0.1529 | allowed |
| 4.054 | V2 (H s 51% and Hg s 35%) | C2 (Hg p 51%, Cs d 13% and H s 12%) | 0.0410, 0.1795, 0.0003 | 0.0436 | 0.1910 | 0.0003 | allowed |
| 4.114 | V3 (H s 67% and Hg s 15%) | C1 (Al s 34%, Hg p 27% and Cs s 10%) | 0.0159, 0.0192, 0.3048 | 0.0171 | 0.0208 | 0.3291 | allowed |
| 4.183 | V2 (H s 51% and Hg s 35%) | C3 (Hg p 54% and Cs d 15%) | 0.3703, 0.0851, 0.0158 | 0.4066 | 0.0934 | 0.0173 | allowed |
| 4.366 | V1 (H s 51% and Hg s 37%) | C4 (Al s 39%, H s 20% and Al p 17%) | 0.0242, 0.0089, 0.0012 | 0.0277 | 0.0101 | 0.0014 | weak |
| 4.405 | V4 (H s 70%) | C1 (Al s 34%, Hg p 27% and Cs s 10%) | 0.0010, 0.4286, 0.0019 | 0.0012 | 0.4955 | 0.0022 | allowed |
| 4.508 | V3 (H s 67% and Hg s 15%) | C2 (Hg p 51%, Cs d 13% and H s 12%) | 0.0048, 0.0546, 0.0016 | 0.0057 | 0.0646 | 0.0019 | allowed |
| 4.621 | V2 (H s 51% and Hg s 35%) | C4 (Al s 39%, H s 20% and Al p 17%) | 0.0439, 0.0041, 0.0064 | 0.0533 | 0.0050 | 0.0077 | allowed |
| 4.637 | V3 (H s 67% and Hg s 15%) | C3 (Hg p 54% and Cs d 15%) | 0.2986, 0.1123, 0.0488 | 0.3634 | 0.1367 | 0.0594 | allowed |

The lowest transition, at (0.4, 0.5, 0.333), goes from Hg s 47% and H s 34% to Hg p 56%. It is allowed, with f = 1.595 along y.

#### The spectrum

These are rows of VASP's imaginary part, every 0.1 eV and then every 0.5, on the 5×4×3 mesh, from just under the gap, before any shift.

```
  frequency dependent IMAGINARY DIELECTRIC FUNCTION (independent particle, no local field effects) density-density
     E(ev)      X         Y         Z        XY        YZ        ZX
    3.100000    0.000000    0.000000    0.000000    0.000000    0.000000    0.000000
    3.200000    0.000000    0.000000    0.000000    0.000000    0.000000    0.000000
    3.300000    0.000000    0.000000    0.000000    0.000000    0.000000    0.000000
    3.400000    1.262357    7.914435    0.627736    2.199979   -1.521205   -0.345714
    3.500000    2.074678    8.043234    0.704816    2.887086   -1.243624   -0.410883
    3.600000    1.592137    4.808271    0.675205    1.656618   -0.657807   -0.164279
    3.700000    1.583351    3.647887    0.665522    1.182717   -0.391507   -0.124861
    3.800000    1.635395    3.138479    0.966214    0.720297   -0.413212   -0.224244
    3.900000    1.451925    2.641469    1.109220    0.165433   -0.384794   -0.108757
    4.000000    1.470483    2.306730    1.262693   -0.122159   -0.442924   -0.004062
    4.100000    1.757155    3.092595    1.983998   -0.482358   -0.645253    0.100066
    4.200000    1.861090    3.246183    2.343112   -0.443681   -0.659785    0.089671
    4.300000    1.364784    2.592587    2.223679   -0.341071   -0.691079    0.084116
    4.400000    1.375132    2.389753    2.496152   -0.533272   -0.390664    0.049609
    4.500000    1.606834    3.321537    3.321317   -0.928702   -0.173361   -0.058607
    4.600000    2.181454    3.074752    3.330361   -1.100913   -0.268179   -0.111844
    4.700000    3.089811    3.005237    4.011917   -1.163419   -0.068538   -0.086881
    4.800000    3.517673    3.025544    3.224641   -0.983618   -0.052499    0.001963
    4.900000    3.700806    3.777479    3.282020   -0.427415    0.024580   -0.291972
    5.000000    3.395873    3.368174    3.366374   -0.667777   -0.017205    0.002705
    5.100000    5.080782    3.311594    4.118942   -0.763024    0.091683    0.304262
    5.200000    4.719065    3.725489    3.276288   -0.532113   -0.034586    0.220211
    5.300000    5.131678    3.780944    4.288443   -0.979867   -0.107577    0.505365
    5.400000    5.840887    3.993196    3.990805   -0.595323   -0.264588    0.793154
    5.500000    4.353623    3.473306    3.693235   -0.538215    0.019295    0.247254
    5.600000    4.752884    3.548331    3.548097   -0.358491    0.142439    0.022573
    5.700000    4.533413    3.443873    3.385234   -0.344861    0.036298    0.037380
    5.800000    4.935796    3.301934    3.018751   -0.443228    0.343879   -0.041593
    5.900000    5.833982    4.749497    5.348925   -0.181778    0.254569   -0.131950
    6.000000    4.959790    4.097593    3.394532   -0.067281    0.472345    0.056366
    6.100000    5.131758    5.035440    4.468400   -0.300504    0.644773   -0.167759
    6.200000    4.841912    4.212415    3.798083   -0.428470    0.679569   -0.064325
    6.300000    4.967216    3.999774    4.461576   -0.139237    0.697383    0.056602
    6.400000    5.534140    4.239068    4.775902   -0.136856    0.559120   -0.322825
    6.500000    5.715360    3.961774    4.609448   -0.247422    0.263921   -0.294847
    6.600000    5.661729    4.577212    4.922012   -0.154912    0.271986   -0.147386
    6.700000    4.883745    3.980602    4.128955   -0.232306    0.066889   -0.214869
    6.800000    5.549398    4.257430    4.670704   -0.235905    0.249938   -0.427557
    6.900000    5.013859    3.689409    3.911507   -0.189193    0.006419   -0.073241
    7.000000    5.545669    4.761196    4.803796   -0.320746    0.187643   -0.075229
    7.100000    4.855948    4.249399    3.978619    0.029755    0.191055   -0.062842
    7.200000    4.731681    4.706872    4.565335   -0.093225    0.158006   -0.032043
    7.300000    4.597187    4.270863    4.516669   -0.026844    0.256440    0.036487
    7.400000    4.690872    5.121911    4.745529   -0.104232    0.357898    0.019489
    7.500000    4.590440    4.425457    4.152663   -0.031876    0.198294   -0.050285
    7.600000    4.306655    4.876318    4.355723    0.107825    0.457756    0.070702
    7.700000    3.893419    4.383333    4.067062    0.026612    0.312714    0.137895
    7.800000    4.112169    4.481770    4.422240    0.167181    0.453885    0.023539
    7.900000    3.852855    3.856260    4.413106    0.334302    0.241681    0.101363
    8.000000    3.864505    4.262521    4.344424    0.199620    0.091097    0.092276
    8.100000    3.379896    3.890167    3.895936    0.130156    0.039079   -0.082206
    8.200000    3.999897    4.644367    4.154189    0.157825   -0.018737   -0.011676
    8.300000    3.628043    4.308874    3.842629    0.190654    0.072918    0.071883
    8.400000    3.772689    4.437965    3.983783    0.062200   -0.029563    0.077242
    8.500000    3.508547    4.379199    3.908368   -0.027070   -0.047261    0.079750
    8.600000    3.314890    4.333645    3.914602    0.104490    0.034731    0.074108
    8.700000    3.546310    3.989972    4.017686    0.194017    0.013146    0.079312
    8.800000    3.463147    3.683321    3.791036    0.074126    0.126120   -0.030849
    8.900000    3.375499    3.191332    3.954167    0.013121    0.221329   -0.007214
    9.000000    3.099073    2.931151    3.584874    0.017110    0.233760    0.032408
    9.100000    2.833300    2.790447    3.589796    0.047088    0.195192    0.205440
    9.200000    2.786934    2.897628    3.526997    0.019067    0.275833    0.122645
    9.300000    2.520199    2.674452    3.319002    0.000917    0.311941    0.063062
    9.400000    2.722102    2.835746    3.330382   -0.007579    0.288356    0.117123
    9.500000    2.543965    2.431174    3.154501   -0.003814    0.270490    0.100060
    9.600000    2.602563    2.312318    3.163180    0.039052    0.264527    0.024690
    9.700000    2.471450    2.197952    3.052312    0.089771    0.325787    0.084220
    9.800000    2.561475    1.971719    2.773839    0.081974    0.159407   -0.006823
    9.900000    2.394686    1.814778    2.600156    0.019234    0.146103    0.016240
   10.000000    2.410728    1.869621    2.412732    0.059702    0.098141    0.015491
   10.100000    2.318346    1.894230    2.257034    0.084264    0.111056    0.033573
   10.200000    2.165665    1.817851    2.190399    0.053391    0.051034   -0.003675
   10.300000    2.082624    1.802168    2.144487    0.006412    0.033458   -0.009701
   10.400000    1.887932    1.570516    2.025617    0.036978    0.031022    0.013838
   10.500000    1.850918    1.534434    2.082645    0.030989   -0.011111   -0.021454
   10.600000    1.715686    1.510718    1.924500    0.045480   -0.013828   -0.033875
   10.700000    1.652532    1.600865    1.871290   -0.002792    0.008067   -0.034063
   10.800000    1.564848    1.433441    1.864286    0.016535   -0.005327    0.000874
   10.900000    1.466337    1.346798    1.731518   -0.019254   -0.044220   -0.034774
   11.000000    1.537187    1.385453    1.765968   -0.028735   -0.056851   -0.035136
   11.100000    1.569815    1.470975    1.716137    0.018699   -0.164346   -0.021710
   11.200000    1.560965    1.508315    1.474224   -0.058554   -0.106552   -0.012416
   11.300000    1.766027    1.837192    1.535875   -0.249350   -0.078727   -0.056160
   11.400000    1.717192    1.701537    1.534594   -0.093601   -0.097929   -0.051356
   11.500000    1.870493    1.968117    1.581154   -0.111170   -0.086283   -0.008159
   11.600000    1.705719    1.704766    1.521313    0.028571   -0.059886    0.010455
   11.700000    1.714639    1.691708    1.645213    0.117840   -0.046262   -0.056312
   11.800000    1.543594    1.663284    1.584288    0.046025   -0.022910   -0.054607
   11.900000    1.468272    1.633238    1.518154   -0.028821   -0.040045   -0.007062
   12.000000    1.423681    1.559106    1.459693   -0.089250    0.039499   -0.023948
   12.100000    1.522519    1.702073    1.396831   -0.030285    0.051109    0.003760
   12.200000    1.381581    1.664771    1.332721    0.012527   -0.029073    0.036392
   12.300000    1.320822    1.646340    1.320178    0.014880   -0.054273    0.003135
   12.400000    1.359661    1.734628    1.401895    0.043513   -0.040434    0.014297
   12.500000    1.422335    1.523007    1.353622    0.017009   -0.020587   -0.030935
   12.600000    1.485349    1.670537    1.308072    0.164812   -0.092541   -0.040666
   12.700000    1.465129    1.611622    1.380154    0.173028   -0.044331    0.042116
   12.800000    1.549785    1.650903    1.388870    0.185329   -0.098276   -0.005213
   12.900000    1.367510    1.453388    1.378487    0.032053   -0.063064    0.039392
   13.000000    1.273738    1.423579    1.305632    0.059323   -0.121803    0.015502
   13.100000    1.329256    1.446266    1.376460    0.070701   -0.083244    0.000172
   13.200000    1.386674    1.339057    1.329642    0.066667   -0.092029   -0.047327
   13.300000    1.372830    1.485823    1.332399    0.103377   -0.111783   -0.045107
   13.500000    1.355753    1.290348    1.363865    0.052584   -0.050298    0.002267
   14.000000    1.468139    1.489190    1.567726    0.100272   -0.068095    0.014055
   14.500000    1.174312    1.173245    1.355660    0.084150   -0.028659    0.012219
   15.000000    1.167592    1.268501    1.267283    0.098275    0.000300    0.002259
   15.500000    1.023089    0.909809    0.941478   -0.021082   -0.014123   -0.025224
   16.000000    0.980107    0.990792    0.931758    0.005141    0.006163   -0.007666
   16.500000    0.998538    0.950224    0.849563   -0.032688   -0.013604    0.009888
   17.000000    0.874859    0.892265    0.776927    0.016587    0.003830   -0.000812
   17.500000    0.706266    0.672042    0.656974    0.005741   -0.006589   -0.011046
   18.000000    0.581326    0.585001    0.592318   -0.002057   -0.016881    0.003514
   18.500000    0.508396    0.515025    0.512995   -0.010864   -0.011188   -0.005099
   19.000000    0.450005    0.432911    0.469926   -0.004506   -0.003167    0.012772
   19.500000    0.361527    0.420322    0.410783   -0.012001   -0.012669    0.010934
   20.000000    0.370290    0.364558    0.411600   -0.003895    0.001069   -0.011271
   20.500000    0.338988    0.327857    0.358324    0.005797    0.002829    0.003427
   21.000000    0.287852    0.291690    0.317279    0.008598   -0.015754   -0.004661
   21.500000    0.264895    0.278866    0.287788    0.007979   -0.008824   -0.006017
   22.000000    0.239539    0.281325    0.274618    0.003838    0.003283   -0.003905
   22.500000    0.259093    0.276579    0.272211    0.003489    0.005070    0.005602
   23.000000    0.267431    0.272725    0.269728    0.014973   -0.019562   -0.003362
   23.500000    0.273756    0.259143    0.255534    0.007217    0.000243    0.000724
   24.000000    0.245188    0.258005    0.267741    0.006823    0.005916    0.005399
```

Every transition under 30 eV was moved up by the 0.368 eV that brings the gap to HSE06's, with its dipole kept, and ε₁ was found again. That takes the mean static permittivity from 4.04 to 3.88, with principal values from 3.70 to 4.09.

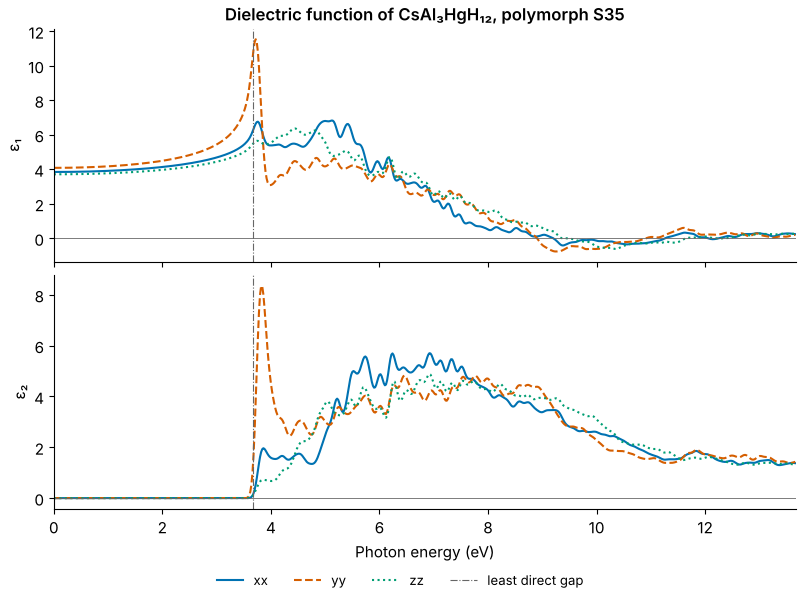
The real (top) and imaginary (bottom) diagonal parts of the dielectric tensor from independent transitions in r²SCAN+rVV10, moved up by 0.37 eV to HSE06's gap, smoothed by 0.05 eV.

The table gives the tensor that results, in the axes above, each value as a mean over 0.02 eV. The complex index is n + ik = √ε, the absorption coefficient is α = 4πk/λ, and the reflectance face on is |(√ε − 1)/(√ε + 1)|². In the table n, k and α are those of the mean of the tensor's diagonal, and R is the mean over its three principal polarisations.

| Energy (eV) | ε₁ xx | ε₁ yy | ε₁ zz | ε₁ xy | ε₁ xz | ε₁ yz | ε₂ xx | ε₂ yy | ε₂ zz | ε₂ xy | ε₂ xz | ε₂ yz | n | k | α (1/µm) | R (%) |
| --- | --- | --- | --- | --- | --- | --- | --- | --- | --- | --- | --- | --- | --- | --- | --- | --- |
| 0.0 | 3.84 | 4.08 | 3.71 | 0.00 | -0.01 | -0.05 | 0.00 | 0.00 | 0.00 | 0.00 | 0.00 | 0.00 | 1.969 | 0.000 | 0.00 | 10.7 |
| 0.5 | 3.86 | 4.10 | 3.72 | 0.00 | -0.01 | -0.05 | 0.00 | 0.00 | 0.00 | 0.00 | 0.00 | 0.00 | 1.974 | 0.000 | 0.00 | 10.7 |
| 1.0 | 3.91 | 4.17 | 3.77 | 0.00 | -0.01 | -0.06 | 0.00 | 0.00 | 0.00 | 0.00 | 0.00 | 0.00 | 1.987 | 0.000 | 0.00 | 10.9 |
| 1.5 | 4.00 | 4.29 | 3.84 | 0.01 | -0.01 | -0.07 | 0.00 | 0.00 | 0.00 | 0.00 | 0.00 | 0.00 | 2.011 | 0.000 | 0.00 | 11.3 |
| 2.0 | 4.13 | 4.49 | 3.96 | 0.02 | -0.02 | -0.08 | 0.00 | 0.00 | 0.00 | 0.00 | 0.00 | 0.00 | 2.048 | 0.000 | 0.00 | 11.8 |
| 2.5 | 4.34 | 4.82 | 4.15 | 0.05 | -0.02 | -0.11 | 0.00 | 0.00 | 0.00 | 0.00 | 0.00 | 0.00 | 2.106 | 0.000 | 0.00 | 12.7 |
| 2.7 | 4.46 | 5.01 | 4.25 | 0.07 | -0.03 | -0.13 | 0.00 | 0.00 | 0.00 | 0.00 | 0.00 | 0.00 | 2.138 | 0.000 | 0.00 | 13.1 |
| 2.8 | 4.52 | 5.13 | 4.30 | 0.09 | -0.03 | -0.15 | 0.00 | 0.00 | 0.00 | 0.00 | 0.00 | 0.00 | 2.157 | 0.000 | 0.00 | 13.4 |
| 2.9 | 4.60 | 5.27 | 4.37 | 0.11 | -0.03 | -0.16 | 0.00 | 0.00 | 0.00 | 0.00 | 0.00 | 0.00 | 2.178 | 0.000 | 0.00 | 13.7 |
| 3.0 | 4.68 | 5.43 | 4.43 | 0.13 | -0.04 | -0.18 | 0.00 | 0.00 | 0.00 | 0.00 | 0.00 | 0.00 | 2.202 | 0.000 | 0.00 | 14.1 |
| 3.1 | 4.78 | 5.63 | 4.51 | 0.16 | -0.04 | -0.21 | 0.00 | 0.00 | 0.00 | 0.00 | 0.00 | 0.00 | 2.230 | 0.000 | 0.00 | 14.4 |
| 3.2 | 4.89 | 5.87 | 4.60 | 0.20 | -0.05 | -0.24 | 0.00 | 0.00 | 0.00 | 0.00 | 0.00 | 0.00 | 2.263 | 0.000 | 0.00 | 14.9 |
| 3.3 | 5.02 | 6.18 | 4.70 | 0.26 | -0.06 | -0.28 | 0.00 | 0.00 | 0.00 | 0.00 | 0.00 | 0.00 | 2.303 | 0.000 | 0.00 | 15.5 |
| 3.4 | 5.19 | 6.61 | 4.83 | 0.35 | -0.07 | -0.34 | 0.00 | 0.00 | 0.00 | 0.00 | 0.00 | 0.00 | 2.354 | 0.000 | 0.00 | 16.2 |
| 3.5 | 5.41 | 7.25 | 4.98 | 0.49 | -0.10 | -0.44 | 0.00 | 0.00 | 0.00 | 0.00 | 0.00 | 0.00 | 2.424 | 0.000 | 0.00 | 17.1 |
| 3.6 | 5.73 | 8.43 | 5.19 | 0.78 | -0.14 | -0.65 | 0.00 | 0.00 | 0.00 | 0.00 | 0.00 | 0.00 | 2.540 | 0.000 | 0.00 | 18.5 |
| 3.7 | 6.48 | 12.33 | 5.66 | 1.74 | -0.30 | -1.40 | 0.07 | 1.55 | 0.14 | 0.18 | -0.04 | -0.42 | 2.858 | 0.102 | 3.83 | 22.0 |
| 3.8 | 6.80 | 9.08 | 5.59 | 1.43 | -0.21 | -0.43 | 1.93 | 9.72 | 0.75 | 3.12 | -0.49 | -1.71 | 2.777 | 0.744 | 28.65 | 24.4 |
| 3.9 | 5.41 | 3.18 | 5.43 | -1.13 | 0.19 | 0.42 | 1.88 | 6.85 | 0.71 | 2.40 | -0.32 | -1.06 | 2.270 | 0.693 | 27.40 | 22.5 |
| 4.0 | 5.37 | 3.08 | 5.51 | -1.36 | 0.15 | 0.42 | 1.55 | 4.37 | 0.67 | 1.49 | -0.12 | -0.54 | 2.214 | 0.496 | 20.11 | 19.7 |
| 4.1 | 5.35 | 3.28 | 5.79 | -1.55 | 0.06 | 0.21 | 1.52 | 3.21 | 0.69 | 1.01 | -0.17 | -0.38 | 2.230 | 0.405 | 16.83 | 18.3 |
| 4.2 | 5.43 | 3.79 | 5.98 | -1.65 | 0.19 | 0.16 | 1.81 | 3.32 | 1.12 | 0.62 | -0.20 | -0.42 | 2.296 | 0.454 | 19.31 | 18.6 |
| 4.3 | 5.33 | 3.72 | 5.99 | -1.61 | 0.26 | 0.11 | 1.42 | 2.42 | 1.11 | 0.05 | -0.08 | -0.41 | 2.268 | 0.363 | 15.83 | 16.6 |
| 4.4 | 5.54 | 4.53 | 6.39 | -1.41 | 0.25 | 0.04 | 1.63 | 2.47 | 1.41 | -0.15 | 0.06 | -0.50 | 2.374 | 0.387 | 17.24 | 17.8 |
| 4.5 | 5.43 | 4.33 | 6.28 | -1.12 | 0.11 | 0.19 | 1.74 | 3.04 | 2.08 | -0.48 | 0.12 | -0.64 | 2.363 | 0.484 | 22.07 | 18.2 |
| 4.6 | 5.16 | 3.97 | 5.93 | -0.87 | 0.05 | 0.31 | 1.60 | 3.03 | 2.23 | -0.34 | 0.07 | -0.72 | 2.295 | 0.498 | 23.23 | 17.5 |
| 4.7 | 5.59 | 4.05 | 6.09 | -1.00 | -0.02 | 0.62 | 1.34 | 2.51 | 2.27 | -0.33 | 0.04 | -0.66 | 2.331 | 0.438 | 20.86 | 17.5 |
| 4.8 | 6.06 | 4.71 | 6.29 | -1.18 | -0.03 | 0.77 | 1.28 | 2.43 | 2.55 | -0.65 | 0.00 | -0.12 | 2.423 | 0.431 | 20.94 | 18.4 |
| 4.9 | 6.70 | 4.41 | 5.92 | -0.94 | -0.04 | 0.50 | 1.80 | 3.33 | 3.63 | -1.00 | -0.11 | -0.17 | 2.456 | 0.595 | 29.55 | 20.1 |
| 5.0 | 6.88 | 4.11 | 5.78 | -0.50 | 0.05 | 0.61 | 2.46 | 2.87 | 3.79 | -1.05 | -0.19 | -0.14 | 2.444 | 0.622 | 31.53 | 20.1 |
| 5.1 | 6.67 | 4.28 | 4.66 | -0.19 | 0.18 | 0.49 | 2.75 | 2.74 | 3.64 | -1.04 | -0.06 | -0.05 | 2.370 | 0.643 | 33.22 | 19.5 |
| 5.2 | 6.73 | 4.81 | 4.83 | 0.10 | 0.08 | 0.44 | 4.35 | 3.63 | 3.26 | -0.73 | 0.00 | -0.06 | 2.457 | 0.762 | 40.17 | 21.5 |
| 5.3 | 5.65 | 3.91 | 4.88 | -0.26 | 0.33 | 0.41 | 3.06 | 3.37 | 3.21 | -0.59 | -0.21 | -0.03 | 2.302 | 0.697 | 37.46 | 19.3 |
| 5.4 | 6.80 | 3.99 | 5.14 | -0.14 | 0.43 | 0.49 | 3.85 | 3.30 | 3.64 | -0.60 | 0.00 | 0.02 | 2.421 | 0.742 | 40.62 | 20.9 |
| 5.5 | 5.90 | 4.21 | 4.28 | -0.01 | 0.32 | 0.36 | 5.49 | 3.53 | 4.28 | -0.83 | 0.39 | 0.07 | 2.380 | 0.931 | 51.91 | 22.3 |
| 5.6 | 5.42 | 4.03 | 4.97 | -0.17 | 0.35 | 0.30 | 4.81 | 3.73 | 3.44 | -0.54 | 0.34 | 0.00 | 2.351 | 0.849 | 48.19 | 21.2 |
| 5.7 | 5.20 | 4.01 | 4.41 | 0.24 | 0.22 | 0.25 | 5.79 | 4.16 | 4.80 | -1.04 | 0.70 | -0.24 | 2.370 | 1.038 | 59.94 | 23.6 |
| 5.8 | 3.56 | 3.33 | 3.70 | 0.37 | -0.45 | 0.66 | 5.45 | 4.07 | 4.00 | -0.47 | 0.58 | -0.13 | 2.151 | 1.048 | 61.60 | 22.2 |
| 5.9 | 3.99 | 3.33 | 3.56 | 0.34 | -0.48 | 0.62 | 4.09 | 3.20 | 3.54 | -0.45 | 0.16 | -0.02 | 2.091 | 0.863 | 51.60 | 19.0 |
| 6.0 | 4.52 | 3.83 | 3.91 | 0.17 | -0.25 | 0.50 | 5.38 | 3.87 | 3.76 | -0.47 | 0.11 | 0.14 | 2.241 | 0.967 | 58.81 | 21.5 |
| 6.1 | 3.88 | 3.47 | 3.68 | 0.20 | -0.32 | 0.66 | 3.82 | 2.98 | 2.96 | -0.38 | -0.04 | 0.06 | 2.072 | 0.785 | 48.54 | 17.6 |
| 6.2 | 4.96 | 4.73 | 5.31 | 0.30 | -0.25 | 0.53 | 6.16 | 4.24 | 4.03 | -0.54 | -0.11 | 0.32 | 2.443 | 0.985 | 61.89 | 23.8 |
| 6.3 | 2.96 | 3.25 | 3.00 | 0.35 | -0.05 | 0.67 | 5.09 | 4.47 | 4.92 | -0.06 | -0.06 | 0.46 | 2.097 | 1.151 | 73.50 | 23.2 |
| 6.4 | 3.65 | 3.93 | 4.01 | 0.00 | -0.21 | 0.57 | 5.13 | 4.63 | 3.53 | -0.19 | -0.01 | 0.53 | 2.207 | 1.004 | 65.10 | 21.8 |
| 6.5 | 3.12 | 2.64 | 3.58 | 0.10 | -0.09 | 0.39 | 4.98 | 4.71 | 4.49 | -0.32 | -0.13 | 0.65 | 2.094 | 1.128 | 74.34 | 22.7 |
| 6.6 | 3.25 | 2.57 | 3.80 | 0.34 | -0.05 | 0.20 | 4.84 | 4.09 | 3.85 | -0.41 | 0.03 | 0.75 | 2.066 | 1.031 | 68.96 | 21.0 |
| 6.7 | 3.34 | 2.81 | 3.76 | 0.28 | -0.39 | -0.09 | 5.16 | 4.16 | 4.53 | -0.09 | -0.15 | 0.62 | 2.119 | 1.089 | 73.98 | 22.3 |
| 6.8 | 2.76 | 2.32 | 3.05 | 0.17 | -0.03 | -0.24 | 4.68 | 3.65 | 4.38 | -0.25 | -0.21 | 0.42 | 1.967 | 1.077 | 74.20 | 21.0 |
| 6.9 | 2.88 | 3.03 | 3.33 | 0.29 | 0.05 | -0.12 | 5.99 | 4.01 | 5.05 | -0.23 | -0.21 | 0.25 | 2.117 | 1.185 | 82.86 | 23.8 |
| 7.0 | 1.72 | 2.06 | 2.04 | 0.19 | 0.02 | -0.15 | 5.42 | 4.20 | 4.36 | -0.19 | -0.15 | 0.25 | 1.869 | 1.247 | 88.46 | 23.5 |
| 7.1 | 2.55 | 2.82 | 3.12 | 0.16 | -0.15 | -0.01 | 5.59 | 4.51 | 4.64 | -0.25 | -0.41 | 0.06 | 2.062 | 1.192 | 85.75 | 23.6 |
| 7.2 | 1.33 | 1.99 | 2.01 | 0.26 | 0.40 | -0.09 | 4.53 | 3.67 | 4.11 | -0.27 | -0.21 | 0.13 | 1.767 | 1.161 | 84.73 | 21.7 |
| 7.3 | 2.29 | 3.07 | 2.99 | 0.28 | 0.26 | 0.17 | 5.81 | 4.30 | 4.54 | -0.24 | 0.16 | 0.15 | 2.050 | 1.191 | 88.11 | 23.6 |
| 7.4 | 0.80 | 2.09 | 1.77 | 0.53 | 0.11 | 0.05 | 4.94 | 4.31 | 4.26 | -0.14 | -0.16 | 0.11 | 1.777 | 1.267 | 95.01 | 24.0 |
| 7.5 | 1.53 | 2.77 | 2.82 | 0.27 | 0.20 | 0.10 | 5.69 | 5.06 | 4.76 | 0.06 | 0.03 | 0.30 | 2.008 | 1.288 | 97.87 | 25.2 |
| 7.6 | 0.87 | 1.88 | 1.94 | 0.33 | 0.18 | 0.10 | 4.58 | 4.60 | 4.23 | -0.02 | -0.08 | 0.17 | 1.774 | 1.259 | 96.99 | 23.8 |
| 7.7 | 0.91 | 2.16 | 1.98 | 0.19 | 0.18 | 0.06 | 4.78 | 4.71 | 4.71 | -0.16 | 0.13 | 0.16 | 1.832 | 1.292 | 100.87 | 24.6 |
| 7.8 | 0.57 | 1.35 | 1.52 | 0.36 | 0.08 | 0.04 | 4.45 | 4.96 | 4.61 | -0.08 | 0.03 | 0.35 | 1.727 | 1.354 | 107.07 | 25.7 |
| 7.9 | 0.53 | 1.50 | 1.65 | 0.45 | 0.17 | 0.12 | 4.43 | 4.42 | 4.27 | 0.03 | -0.03 | 0.24 | 1.699 | 1.287 | 103.08 | 24.4 |
| 8.0 | 0.50 | 1.12 | 1.50 | 0.35 | 0.12 | 0.04 | 4.43 | 4.95 | 4.38 | 0.11 | 0.04 | 0.53 | 1.694 | 1.353 | 109.73 | 25.6 |
| 8.1 | 0.59 | 1.01 | 1.61 | 0.38 | 0.05 | -0.05 | 3.83 | 4.34 | 4.12 | 0.05 | 0.13 | 0.33 | 1.629 | 1.258 | 103.26 | 23.5 |
| 8.2 | 0.61 | 0.84 | 1.61 | 0.43 | 0.05 | -0.20 | 4.17 | 4.42 | 4.63 | 0.39 | 0.05 | 0.46 | 1.665 | 1.324 | 110.05 | 25.1 |
| 8.3 | 0.52 | 1.00 | 1.02 | 0.11 | 0.05 | -0.33 | 3.91 | 3.87 | 4.18 | 0.28 | 0.12 | 0.19 | 1.569 | 1.271 | 106.92 | 23.7 |
| 8.4 | 0.25 | 0.93 | 0.97 | 0.06 | -0.08 | -0.23 | 3.77 | 4.20 | 4.35 | 0.21 | 0.05 | 0.10 | 1.563 | 1.314 | 111.91 | 24.8 |
| 8.5 | 0.74 | 1.26 | 1.03 | 0.08 | 0.02 | -0.21 | 3.55 | 4.13 | 3.94 | 0.10 | -0.06 | -0.02 | 1.583 | 1.224 | 105.41 | 22.6 |
| 8.6 | 0.33 | 0.57 | 0.79 | 0.12 | 0.11 | -0.05 | 3.84 | 4.50 | 4.06 | 0.24 | 0.06 | 0.03 | 1.539 | 1.343 | 117.07 | 25.4 |
| 8.7 | 0.48 | 0.67 | 1.08 | -0.06 | 0.03 | -0.09 | 3.73 | 4.47 | 4.13 | 0.12 | 0.05 | 0.08 | 1.569 | 1.310 | 115.47 | 24.6 |
| 8.8 | 0.07 | 0.19 | 0.62 | 0.00 | 0.04 | -0.08 | 3.67 | 4.31 | 3.85 | 0.08 | 0.08 | -0.05 | 1.457 | 1.353 | 120.66 | 26.0 |
| 8.9 | 0.12 | 0.08 | 0.78 | 0.12 | 0.00 | 0.05 | 3.44 | 4.40 | 3.92 | 0.00 | 0.08 | -0.02 | 1.460 | 1.343 | 121.15 | 25.7 |
| 9.0 | 0.23 | -0.46 | 0.62 | 0.12 | 0.02 | 0.00 | 3.28 | 4.17 | 3.91 | 0.14 | 0.10 | -0.09 | 1.400 | 1.352 | 123.34 | 26.3 |
| 9.1 | 0.11 | -0.59 | 0.42 | 0.00 | -0.02 | 0.18 | 3.49 | 3.92 | 3.92 | 0.19 | 0.10 | 0.13 | 1.371 | 1.378 | 127.05 | 27.2 |
| 9.2 | 0.04 | -0.76 | 0.47 | -0.06 | -0.01 | 0.09 | 3.49 | 3.60 | 3.91 | 0.03 | -0.05 | 0.08 | 1.338 | 1.369 | 127.64 | 27.5 |
| 9.3 | -0.21 | -0.72 | 0.12 | 0.03 | 0.07 | 0.09 | 3.51 | 3.26 | 4.03 | 0.05 | 0.00 | 0.18 | 1.293 | 1.393 | 131.29 | 28.5 |
| 9.4 | -0.43 | -0.62 | 0.05 | 0.03 | 0.13 | 0.05 | 2.92 | 2.86 | 3.53 | 0.02 | 0.07 | 0.20 | 1.181 | 1.315 | 125.26 | 27.6 |
| 9.5 | -0.27 | -0.47 | -0.08 | 0.02 | 0.02 | 0.09 | 2.77 | 2.75 | 3.47 | 0.05 | 0.21 | 0.26 | 1.169 | 1.280 | 123.25 | 26.5 |
| 9.6 | -0.25 | -0.51 | -0.11 | 0.01 | -0.06 | 0.01 | 2.77 | 2.82 | 3.53 | -0.02 | 0.11 | 0.30 | 1.175 | 1.292 | 125.76 | 26.7 |
| 9.7 | -0.05 | -0.41 | -0.13 | 0.04 | 0.00 | -0.07 | 2.61 | 2.76 | 3.33 | 0.03 | 0.08 | 0.27 | 1.164 | 1.246 | 122.47 | 25.3 |
| 9.8 | -0.16 | -0.73 | -0.27 | 0.05 | -0.04 | -0.09 | 2.64 | 2.62 | 3.23 | -0.01 | 0.11 | 0.31 | 1.111 | 1.273 | 126.44 | 27.0 |
| 9.9 | -0.04 | -0.56 | -0.18 | 0.10 | -0.09 | -0.14 | 2.62 | 2.51 | 3.35 | 0.03 | 0.08 | 0.26 | 1.137 | 1.244 | 124.87 | 25.8 |
| 10.0 | -0.12 | -0.59 | -0.50 | 0.08 | -0.04 | -0.18 | 2.64 | 2.25 | 3.05 | 0.07 | 0.05 | 0.26 | 1.065 | 1.241 | 125.82 | 26.7 |
| 10.1 | -0.12 | -0.61 | -0.55 | 0.03 | -0.10 | -0.28 | 2.46 | 2.07 | 2.87 | 0.07 | 0.08 | 0.22 | 1.019 | 1.210 | 123.89 | 26.5 |
| 10.2 | -0.26 | -0.48 | -0.60 | 0.02 | -0.06 | -0.23 | 2.45 | 1.89 | 2.68 | 0.08 | 0.02 | 0.15 | 0.983 | 1.190 | 122.98 | 26.5 |
| 10.3 | -0.15 | -0.27 | -0.56 | 0.03 | -0.07 | -0.23 | 2.51 | 1.92 | 2.70 | 0.02 | 0.00 | 0.16 | 1.018 | 1.167 | 121.85 | 25.0 |
| 10.4 | -0.30 | -0.22 | -0.62 | 0.03 | -0.05 | -0.24 | 2.34 | 1.83 | 2.25 | 0.09 | 0.03 | 0.05 | 0.947 | 1.130 | 119.07 | 25.2 |
| 10.5 | -0.34 | -0.23 | -0.43 | -0.01 | -0.08 | -0.25 | 2.26 | 1.84 | 2.15 | 0.06 | 0.03 | 0.08 | 0.943 | 1.106 | 117.69 | 24.5 |
| 10.6 | -0.36 | -0.21 | -0.39 | -0.04 | -0.08 | -0.22 | 2.06 | 1.74 | 2.10 | 0.03 | -0.01 | 0.05 | 0.915 | 1.076 | 115.58 | 24.1 |
| 10.7 | -0.32 | -0.22 | -0.30 | 0.00 | -0.05 | -0.21 | 2.07 | 1.73 | 2.14 | 0.00 | -0.03 | 0.03 | 0.927 | 1.068 | 115.81 | 23.6 |
| 10.8 | -0.26 | -0.09 | -0.18 | 0.00 | -0.07 | -0.20 | 1.91 | 1.59 | 2.14 | 0.05 | -0.01 | 0.04 | 0.925 | 1.016 | 111.24 | 21.9 |
| 10.9 | -0.29 | 0.00 | -0.32 | -0.01 | -0.06 | -0.19 | 1.81 | 1.52 | 1.99 | 0.04 | -0.03 | -0.01 | 0.890 | 0.998 | 110.20 | 22.0 |
| 11.0 | -0.23 | 0.09 | -0.28 | -0.04 | -0.03 | -0.16 | 1.73 | 1.56 | 1.96 | 0.04 | -0.05 | -0.01 | 0.899 | 0.972 | 108.41 | 21.0 |
| 11.1 | -0.16 | 0.02 | -0.17 | -0.03 | -0.01 | -0.19 | 1.68 | 1.60 | 1.97 | 0.00 | -0.03 | -0.01 | 0.909 | 0.963 | 108.30 | 20.5 |
| 11.2 | -0.11 | 0.08 | -0.33 | -0.04 | -0.03 | -0.20 | 1.56 | 1.44 | 1.84 | 0.00 | 0.01 | -0.03 | 0.866 | 0.932 | 105.77 | 20.4 |
| 11.3 | 0.09 | 0.27 | -0.12 | -0.03 | -0.03 | -0.17 | 1.54 | 1.40 | 1.88 | -0.02 | -0.05 | -0.04 | 0.920 | 0.874 | 100.05 | 17.3 |
| 11.4 | 0.12 | 0.36 | -0.26 | -0.02 | -0.01 | -0.20 | 1.49 | 1.36 | 1.70 | -0.03 | -0.02 | -0.08 | 0.892 | 0.850 | 98.24 | 17.3 |
| 11.5 | 0.21 | 0.48 | -0.26 | -0.07 | -0.01 | -0.12 | 1.54 | 1.45 | 1.59 | -0.02 | -0.01 | -0.11 | 0.916 | 0.833 | 97.13 | 16.6 |
| 11.6 | 0.36 | 0.66 | -0.04 | -0.10 | -0.04 | -0.09 | 1.58 | 1.59 | 1.45 | -0.10 | -0.01 | -0.10 | 0.976 | 0.789 | 92.78 | 14.5 |
| 11.7 | 0.23 | 0.41 | 0.03 | 0.09 | -0.02 | -0.08 | 1.78 | 1.85 | 1.59 | -0.25 | -0.07 | -0.06 | 0.995 | 0.875 | 103.76 | 16.3 |
| 11.8 | 0.32 | 0.55 | 0.08 | 0.08 | 0.03 | -0.08 | 1.88 | 1.89 | 1.62 | -0.12 | -0.03 | -0.12 | 1.036 | 0.867 | 103.73 | 15.7 |
| 11.9 | 0.01 | 0.15 | 0.03 | 0.19 | 0.01 | -0.02 | 1.76 | 1.84 | 1.51 | -0.10 | 0.00 | -0.06 | 0.940 | 0.906 | 109.27 | 18.1 |
| 12.0 | 0.08 | 0.24 | 0.16 | 0.18 | -0.04 | -0.03 | 1.75 | 1.72 | 1.58 | 0.08 | -0.02 | -0.06 | 0.962 | 0.875 | 106.39 | 16.8 |
| 12.1 | -0.05 | 0.23 | 0.03 | 0.03 | -0.02 | -0.02 | 1.67 | 1.67 | 1.60 | 0.08 | -0.07 | -0.02 | 0.928 | 0.888 | 108.92 | 17.7 |
| 12.2 | -0.03 | 0.19 | -0.02 | -0.01 | 0.04 | -0.04 | 1.50 | 1.61 | 1.56 | 0.01 | -0.04 | -0.01 | 0.896 | 0.870 | 107.57 | 17.7 |
| 12.3 | 0.03 | 0.21 | -0.02 | 0.01 | 0.03 | -0.02 | 1.44 | 1.57 | 1.49 | -0.06 | -0.01 | -0.03 | 0.888 | 0.844 | 105.21 | 17.1 |
| 12.4 | 0.15 | 0.37 | 0.02 | 0.10 | 0.04 | -0.06 | 1.38 | 1.57 | 1.41 | -0.06 | 0.00 | 0.02 | 0.907 | 0.803 | 100.87 | 15.5 |
| 12.5 | 0.08 | 0.27 | 0.04 | 0.14 | 0.04 | -0.13 | 1.48 | 1.68 | 1.31 | -0.02 | 0.01 | 0.02 | 0.900 | 0.827 | 104.77 | 16.4 |
| 12.6 | 0.07 | 0.19 | 0.12 | 0.10 | 0.00 | -0.10 | 1.32 | 1.57 | 1.31 | 0.02 | 0.04 | -0.04 | 0.874 | 0.800 | 102.20 | 16.0 |
| 12.7 | 0.27 | 0.33 | 0.26 | 0.12 | 0.01 | -0.07 | 1.37 | 1.70 | 1.40 | 0.03 | 0.02 | -0.04 | 0.949 | 0.784 | 100.94 | 14.1 |
| 12.8 | 0.26 | 0.03 | 0.15 | 0.09 | -0.03 | -0.09 | 1.40 | 1.61 | 1.34 | 0.02 | -0.01 | -0.04 | 0.895 | 0.808 | 104.83 | 15.7 |
| 12.9 | 0.23 | 0.23 | 0.18 | 0.17 | 0.01 | -0.11 | 1.34 | 1.45 | 1.28 | 0.05 | -0.01 | -0.02 | 0.891 | 0.761 | 99.51 | 14.5 |
| 13.0 | 0.29 | 0.22 | 0.31 | 0.11 | 0.05 | -0.08 | 1.52 | 1.77 | 1.43 | 0.12 | 0.01 | -0.11 | 0.967 | 0.815 | 107.32 | 14.8 |
| 13.1 | 0.26 | 0.15 | 0.26 | 0.09 | -0.02 | -0.09 | 1.46 | 1.58 | 1.37 | 0.19 | 0.01 | -0.09 | 0.925 | 0.794 | 105.48 | 14.8 |
| 13.2 | 0.13 | 0.03 | 0.25 | -0.06 | 0.02 | -0.03 | 1.52 | 1.63 | 1.39 | 0.12 | 0.01 | -0.09 | 0.911 | 0.832 | 111.28 | 16.1 |
| 13.3 | 0.11 | 0.06 | 0.22 | 0.00 | -0.02 | -0.07 | 1.32 | 1.43 | 1.37 | 0.03 | 0.03 | -0.08 | 0.869 | 0.791 | 106.57 | 15.7 |
| 13.4 | 0.27 | 0.14 | 0.29 | 0.04 | -0.02 | -0.02 | 1.30 | 1.46 | 1.33 | 0.06 | 0.01 | -0.10 | 0.899 | 0.759 | 103.10 | 14.0 |
| 13.5 | 0.28 | 0.06 | 0.23 | 0.03 | -0.05 | -0.02 | 1.35 | 1.43 | 1.40 | 0.07 | -0.01 | -0.06 | 0.893 | 0.780 | 106.69 | 14.8 |
| 13.6 | 0.26 | 0.18 | 0.25 | 0.03 | 0.00 | -0.02 | 1.43 | 1.39 | 1.34 | 0.07 | -0.05 | -0.11 | 0.905 | 0.766 | 105.55 | 14.2 |
| 14.0 | 0.31 | 0.17 | 0.35 | 0.02 | 0.00 | -0.01 | 1.50 | 1.45 | 1.47 | 0.04 | -0.01 | 0.00 | 0.942 | 0.782 | 111.01 | 14.1 |
| 14.5 | 0.08 | 0.04 | 0.18 | -0.03 | 0.04 | 0.01 | 1.52 | 1.35 | 1.52 | 0.07 | -0.06 | -0.08 | 0.885 | 0.827 | 121.56 | 16.5 |
| 15.0 | 0.04 | 0.03 | 0.03 | -0.05 | 0.01 | 0.05 | 1.15 | 1.17 | 1.40 | 0.04 | 0.01 | 0.00 | 0.798 | 0.777 | 118.13 | 16.8 |
| 15.5 | 0.07 | 0.07 | -0.02 | -0.06 | -0.03 | 0.00 | 1.14 | 1.03 | 1.19 | 0.04 | 0.07 | -0.02 | 0.763 | 0.735 | 115.50 | 16.3 |
| 16.0 | 0.13 | 0.17 | 0.01 | -0.01 | 0.05 | -0.01 | 0.98 | 0.92 | 1.01 | -0.02 | 0.02 | -0.03 | 0.735 | 0.660 | 107.05 | 14.7 |
| 16.5 | 0.16 | 0.19 | 0.08 | -0.04 | 0.01 | 0.00 | 1.02 | 1.07 | 0.95 | -0.06 | -0.03 | -0.02 | 0.763 | 0.663 | 110.90 | 14.1 |
| 17.0 | 0.00 | 0.08 | 0.02 | 0.00 | -0.01 | 0.00 | 0.92 | 0.91 | 0.82 | 0.00 | 0.02 | 0.03 | 0.677 | 0.651 | 112.13 | 16.3 |
| 17.5 | -0.02 | 0.01 | 0.02 | 0.00 | 0.00 | -0.02 | 0.79 | 0.84 | 0.71 | 0.01 | 0.02 | -0.01 | 0.626 | 0.625 | 110.79 | 17.5 |
| 18.0 | -0.01 | 0.01 | 0.06 | -0.01 | -0.02 | 0.00 | 0.71 | 0.65 | 0.63 | 0.00 | -0.01 | 0.02 | 0.582 | 0.567 | 103.47 | 17.5 |
| 18.5 | 0.00 | 0.04 | 0.11 | -0.02 | 0.00 | 0.00 | 0.54 | 0.55 | 0.54 | -0.03 | -0.01 | 0.01 | 0.545 | 0.499 | 93.50 | 17.4 |
| 19.0 | 0.14 | 0.16 | 0.18 | -0.01 | 0.01 | -0.01 | 0.52 | 0.52 | 0.54 | -0.03 | -0.01 | -0.01 | 0.596 | 0.441 | 84.86 | 13.1 |
| 19.5 | 0.13 | 0.19 | 0.15 | 0.01 | -0.01 | -0.01 | 0.43 | 0.46 | 0.49 | -0.01 | -0.01 | -0.02 | 0.566 | 0.408 | 80.58 | 13.6 |
| 20.0 | 0.24 | 0.19 | 0.24 | 0.01 | -0.03 | 0.00 | 0.36 | 0.41 | 0.41 | -0.03 | -0.01 | -0.01 | 0.582 | 0.338 | 68.44 | 11.1 |
| 20.5 | 0.28 | 0.27 | 0.27 | 0.01 | -0.01 | 0.00 | 0.35 | 0.36 | 0.39 | 0.02 | -0.02 | -0.01 | 0.604 | 0.305 | 63.36 | 9.4 |
| 21.0 | 0.31 | 0.31 | 0.31 | 0.00 | 0.00 | -0.01 | 0.33 | 0.33 | 0.34 | 0.00 | 0.00 | -0.01 | 0.618 | 0.269 | 57.32 | 8.1 |
| 21.5 | 0.34 | 0.37 | 0.35 | 0.00 | 0.01 | 0.01 | 0.29 | 0.29 | 0.31 | 0.00 | -0.01 | 0.00 | 0.638 | 0.231 | 50.44 | 6.7 |
| 22.0 | 0.40 | 0.42 | 0.39 | 0.00 | 0.00 | 0.01 | 0.26 | 0.29 | 0.28 | 0.01 | -0.01 | -0.01 | 0.668 | 0.206 | 45.90 | 5.4 |
| 22.5 | 0.45 | 0.43 | 0.43 | 0.01 | 0.00 | 0.01 | 0.25 | 0.30 | 0.28 | 0.01 | 0.00 | 0.00 | 0.691 | 0.202 | 46.09 | 4.7 |
| 23.0 | 0.47 | 0.44 | 0.45 | 0.01 | 0.01 | -0.01 | 0.28 | 0.30 | 0.27 | 0.01 | 0.00 | 0.00 | 0.702 | 0.202 | 47.16 | 4.4 |
| 23.5 | 0.48 | 0.46 | 0.48 | -0.01 | 0.00 | 0.00 | 0.27 | 0.25 | 0.27 | 0.01 | 0.00 | 0.00 | 0.711 | 0.185 | 44.02 | 4.0 |
| 24.0 | 0.48 | 0.48 | 0.50 | -0.01 | 0.00 | 0.00 | 0.27 | 0.25 | 0.26 | 0.01 | 0.01 | 0.00 | 0.719 | 0.178 | 43.41 | 3.7 |

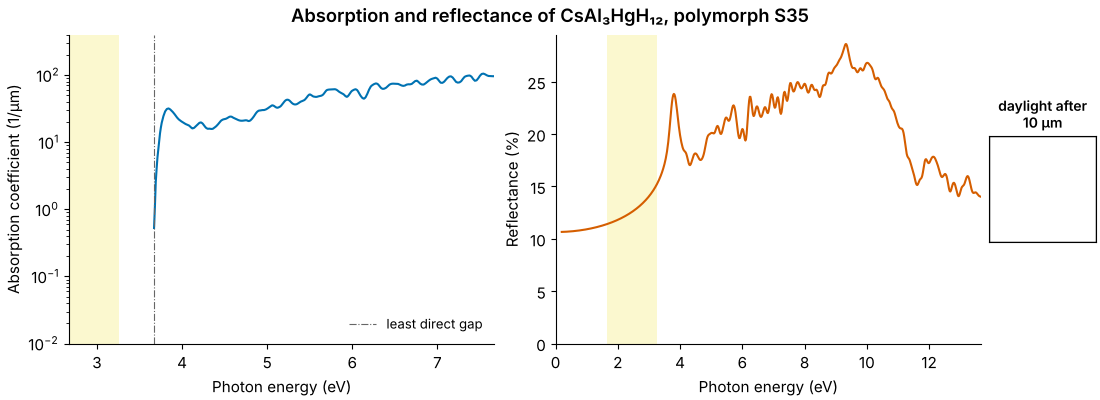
The absorption coefficient of the mean permittivity (left), and the reflectance face on as a mean over polarisations, smoothed by 0.05 eV (middle), moved up by 0.37 eV to HSE06's gap. Yellow marks the visible range. The square is the colour of daylight after 10 µm of the crystal, with no loss to reflection.

Daylight that has passed 10 µm of the crystal has the CIELAB coordinates L* 100, a* 0, b* 0, which is colourless. With no shift it has L* 100, a* 0, b* 0, which is colourless. Daylight and the eye are the CIE's standards, D65 and the observer of 1931. Excitons, which are left out, absorb below the gap, and so could colour it.

These are the most prominent peaks of the mean ε₂ between bands below 14 eV, after smoothing by 0.1 eV. The shares are those of the transitions within 0.25 eV of each, by the shells on which they start and end.

| Energy (eV) | ε₂ | Largest shares |
| --- | --- | --- |
| 3.88 | 2.95 | Hg s → Hg p 27% and H s → Hg p 15% |
| 5.72 | 4.38 | H s → Hg p 20%, H s → Al s 13% and H s → Cs d 9% |
| 6.94 | 4.73 | H s → Hg p 14%, H s → Cs d 14% and H s → Al s 11% |

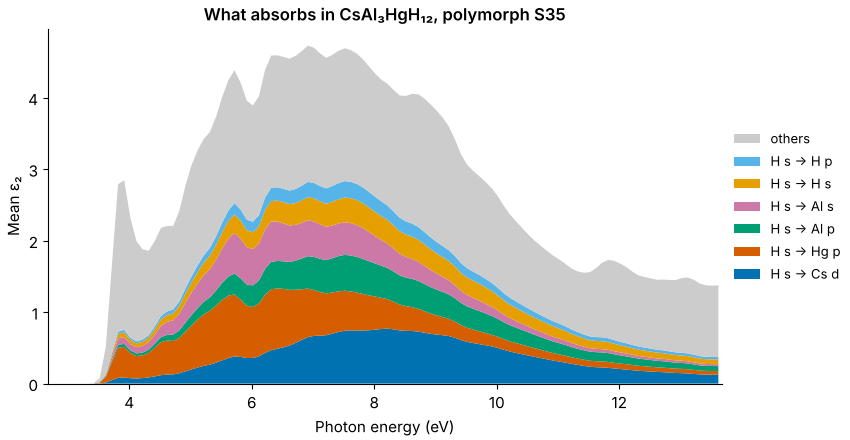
The mean ε₂, moved up by 0.37 eV to HSE06's gap, smoothed by 0.1 eV and split by the shells on which its transitions start and end. The shares are those at the coarser mesh's points, by the states' weights in the atoms' spheres.

#### Energy loss and films

A fast electron loses energy in proportion to −Im(1/ε), which peaks at a plasmon, where ε₁ passes through zero. A peak at which ε₁ stays far from zero comes from transitions between bands, and the main plasmon can lie above the range shown. Local fields, which are left out, move such peaks, and transitions above 30 eV count here only by their static part.

A free-standing film of thickness d passes the share |(1 − r²) e^(iδ) / (1 − r² e^(2iδ))|² of the light, with r = (√ε − 1)/(√ε + 1) and δ = 2π √ε d/λ. The table gives it in %, for the mean permittivity.

| Wavelength (nm) | 50 nm | 200 nm | 1000 nm |
| --- | --- | --- | --- |
| 193 | 2.2 | 0.0 | 0.0 |
| 248 | 15.2 | 0.1 | 0.0 |
| 355 | 58.4 | 63.2 | 53.8 |
| 405 | 56.7 | 80.0 | 98.6 |
| 486 | 60.8 | 73.6 | 69.3 |
| 589 | 67.1 | 64.2 | 99.9 |
| 656 | 70.9 | 77.7 | 80.9 |
| 1064 | 85.4 | 78.2 | 78.0 |
| 1550 | 92.3 | 64.8 | 65.4 |
| 2500 | 96.9 | 72.6 | 66.4 |

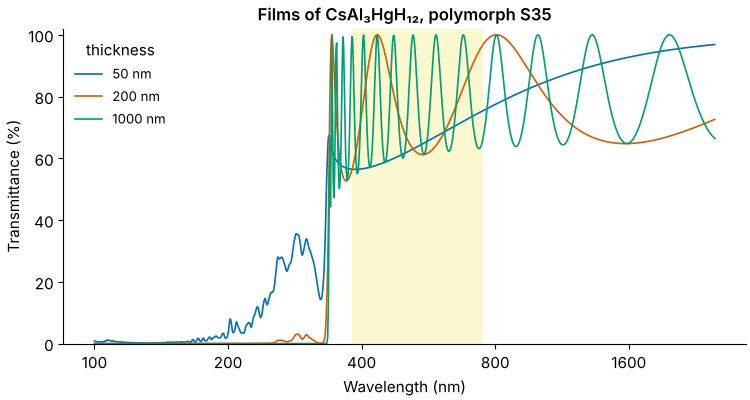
The transmittance of free-standing films of fine grains, with their interference fringes, moved up by 0.37 eV to HSE06's gap. Yellow marks the visible range.

#### Refractive index

Under the gap the principal indices are the roots of the tensor's eigenvalues, and the birefringence is the greatest less the least. The lattice's part, which lowers the index in the infrared, is left out.

| Wavelength (nm) | Least | Middle | Greatest | Mean | Birefringence |
| --- | --- | --- | --- | --- | --- |
| 355 | 2.210 | 2.295 | 2.719 | 2.408 | 0.509 |
| 405 | 2.109 | 2.171 | 2.368 | 2.216 | 0.260 |
| 486 | 2.037 | 2.089 | 2.212 | 2.113 | 0.174 |
| 589 | 1.996 | 2.041 | 2.136 | 2.058 | 0.140 |
| 656 | 1.980 | 2.024 | 2.110 | 2.038 | 0.130 |
| 1064 | 1.944 | 1.983 | 2.052 | 1.993 | 0.108 |
| 1550 | 1.933 | 1.971 | 2.036 | 1.980 | 0.103 |
| 2500 | 1.927 | 1.965 | 2.027 | 1.973 | 0.100 |
| 5000 | 1.925 | 1.962 | 2.023 | 1.970 | 0.099 |

The Abbe number is (n₅₈₉ − 1)/(n₄₈₆ − n₆₅₆) = 1.0578/0.07456 = 14. Infrared phonons and excitons, which are missing, would both lower it.

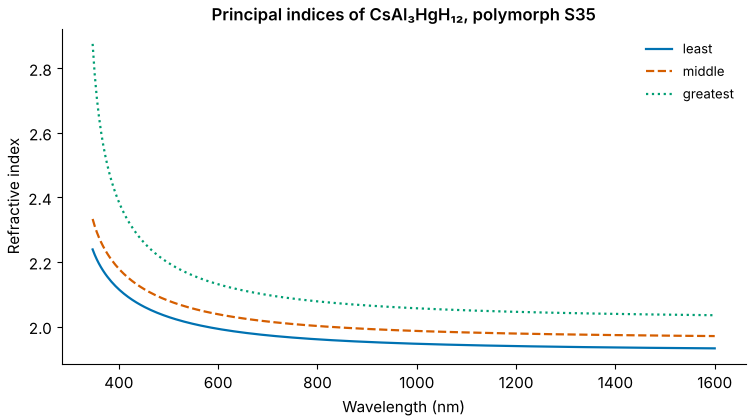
The three principal refractive indices where the crystal doesn't absorb by direct transitions, moved up by 0.37 eV to HSE06's gap. The lattice's part is left out.

Up to 2.75 eV the mean permittivity fits Sellmeier's form n² = 2.2940 + 1.5849 λ²/(λ² − 0.06411), with λ in µm, and misses by 7.1e-04 as a root mean square. From it come the group index, n − λ dn/dλ, and the dispersion of the group velocity, λ³/(2πc²) d²n/dλ². The lattice's part, which turns the dispersion negative in the infrared, is left out.

| Wavelength (nm) | Index | Group index | Dispersion (fs²/mm) |
| --- | --- | --- | --- |
| 486 | 2.114 | 2.497 | 1422 |
| 589 | 2.059 | 2.273 | 849 |
| 656 | 2.039 | 2.199 | 673 |
| 1064 | 1.994 | 2.044 | 306 |
| 1550 | 1.981 | 2.003 | 192 |
| 2500 | 1.974 | 1.982 | 113 |

#### Excitons

The gap is indirect, so this is the exciton between the two band edges, and not the one that light makes directly. The band structure's run gave the edges' curvatures along x, y and z, as inverse masses in units of the free electron's: 0.604, 1.496, 0.336 for holes and 0.073, 1.144, 1.459 for electrons. Their means are 0.812 and 0.892, so the reduced mass is μ = 1/(0.812 + 0.892) = 0.587. With the electronic permittivity ε = 3.88, the hydrogen model binds an exciton by 13.606 eV × μ/ε² = 531 meV, at a radius of 0.529 Å × ε/μ = 3.5 Å. That radius is under 8 Å, the least at which the model is trusted here, so the number only says that the exciton is tightly bound.

#### As a solar absorber

A film of thickness d with a mirror behind it absorbs the share 1 − exp(−2αd) of each energy in the standard spectrum AM1.5G (ASTM G173, 1000 W/m²), which gives its short-circuit current J. Its dark current is taken as the emission of a perfect absorber with its gap of 3.3276 eV, without spin–orbit coupling, at 300 K: J₀ = 2πq (kT)³ (x² + 2x + 2) exp(−x)/(h³c²) = 5.78e-50 mA/cm², with q the electron's charge and x the gap over kT. So a weak edge lowers the current, and isn't allowed to raise the open-circuit voltage, V = kT ln(J/J₀ + 1)/q. The efficiency is the greatest power on the diode's curve, J × V × the fill factor, over the sunlight's. All the sunlight above the gap would give 0.8 mA/cm² and 2.1%, which is Shockley and Queisser's limit. Defects, reflection and transport are left out.

| Thickness (nm) | J (mA/cm²) | Share of the light above the gap (%) | V (V) | Fill factor | Efficiency (%) |
| --- | --- | --- | --- | --- | --- |
| 50 | 0.15 | 20 | 2.882 | 0.949 | 0.4 |
| 100 | 0.18 | 23 | 2.886 | 0.949 | 0.5 |
| 200 | 0.19 | 25 | 2.888 | 0.949 | 0.5 |
| 500 | 0.20 | 27 | 2.890 | 0.949 | 0.6 |
| 1000 | 0.21 | 27 | 2.890 | 0.949 | 0.6 |
| 2000 | 0.21 | 28 | 2.891 | 0.949 | 0.6 |
| 5000 | 0.21 | 28 | 2.891 | 0.949 | 0.6 |

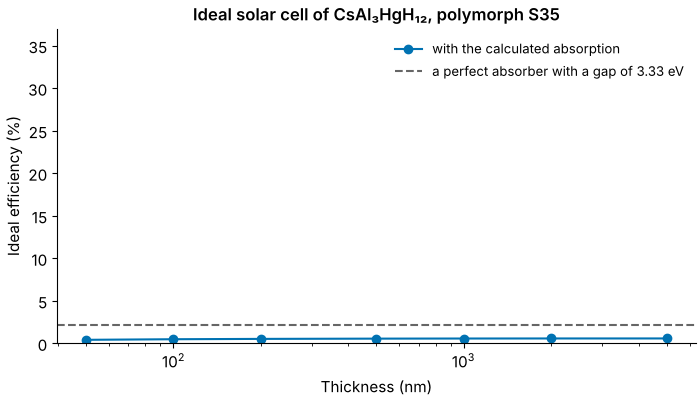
An ideal solar cell's efficiency against the film's thickness, with two passes of the light and a perfect absorber's dark current.

#### Error bars

Each value was found again from the coarser mesh's spectrum, and with the gap raised by its own error bar. Its error bar is the root of the sum of the two changes' squares. That covers the sampling of the Brillouin zone alone. The last column has each value with r²SCAN+rVV10's own gap, and so shows how much it hangs on the functional. Neither covers excitons, local fields or the lattice's motion.

|  | Finer mesh | Coarser mesh | Gap raised by its error bar | ± | With no shift |
| --- | --- | --- | --- | --- | --- |
| Mean electronic permittivity after the shift | 3.878 | 3.875 | 3.867 | 0.011 | 4.040 |
| Least principal permittivity | 3.701 | 3.701 | 3.691 | 0.010 | 3.842 |
| Greatest principal permittivity | 4.089 | 4.083 | 4.076 | 0.014 | 4.277 |
| Mean index at 589 nm | 2.0578 | 2.0565 | 2.0536 | 0.0044 | 2.1216 |
| Birefringence at 589 nm without local fields | 0.1403 | 0.1373 | 0.1386 | 0.0035 | 0.1690 |
| Abbe number | 14.2 | 14.3 | 14.4 | 0.3 | 11.0 |
| Energy at which absorption first reaches 1 per µm (eV) | 3.680 | 3.691 | 3.705 | 0.027 | 3.314 |
| Absorption 0.5 eV above the least direct gap (1/µm) | 17.73 | 17.23 | 17.83 | 0.51 | 16.05 |
| Absorption 1 eV above the least direct gap (1/µm) | 21.16 | 23.75 | 21.26 | 2.59 | 19.34 |
| Ideal solar efficiency of a 500 nm film (%) | 0.56 | 0.53 | 0.48 | 0.08 | 1.92 |
| Ideal solar efficiency of a 2 µm film (%) | 0.58 | 0.56 | 0.50 | 0.08 | 1.96 |
| Solar limit of a perfect absorber with the same gap (%) | 2.12 | 2.12 | 1.96 | 0.15 | 5.10 |
| Reflectance at 589 nm (%) | 11.97 | 11.95 | 11.90 | 0.06 | 12.91 |

The error bar of HSE06's gaps is the 0.0270 eV between its two meshes, and covers the mesh alone.

#### Limits

The least gap is 0.34 eV under the least direct one, and absorption between the two, which needs a phonon, is left out.

The shift rests on HSE06. Another hybrid can give another gap, which the error bars don't cover.

The exciton's radius is too small for the hydrogen model, so its binding is only a rough size.

Local fields differ between the axes, so they can change the birefringence by far more than its error bar here. A self-consistent response to a field includes them, and this spectrum doesn't.



Further known sources of error: the limited number of empty bands; the mesh of k-points or wave vectors.

## Carrier masses of CsAl3HgH12 (S35)

The bands are VASP's, in r²SCAN, with a Hubbard U where the polymorph has one.

The values are those of state S35, which stands for the polymorph.

### The bands

The cell, in Å, is the one relaxed in r²SCAN+rVV10, with 34 atoms. Tensors below are in its Cartesian frame, directions in square brackets are the nearest short multiples of its vectors, within 8°, and k-points are fractions of its reciprocal vectors.

```
    5.8416     0.0084    -0.0030
   -0.1686     7.9105    -0.0026
   -0.2646    -1.6577     9.2561
```

The density was found in r²SCAN without spin–orbit coupling, in VASP, with plane waves to 500 eV on a 5×4×3 mesh. rVV10, which serves the forces, is left out.

VASP printed these iterations, with the energy, its change and the residuals:

```
       N       E                     dE             d eps       ncg     rms          rms(c)
DAV:   1    -0.278897004463E+03   -0.27890E+03   -0.34438E+00  5919   0.967E+00    0.396E+00
DAV:   2    -0.278878506937E+03    0.18498E-01   -0.26267E-01  7716   0.289E+00    0.319E+00
DAV:   3    -0.278867408952E+03    0.11098E-01   -0.11998E-01  7588   0.246E+00    0.607E-01
DAV:   4    -0.278866229339E+03    0.11796E-02   -0.34936E-02  7156   0.134E+00    0.651E-01
DAV:   5    -0.278866431169E+03   -0.20183E-03   -0.29224E-03  7732   0.273E-01    0.258E-01
DAV:   6    -0.278866485844E+03   -0.54675E-04   -0.74275E-04  8036   0.221E-01    0.204E-01
DAV:   7    -0.278866625268E+03   -0.13942E-03   -0.13464E-04  5748   0.619E-02    0.500E-02
DAV:   8    -0.278866599609E+03    0.25658E-04   -0.44371E-05  4308   0.432E-02    0.229E-02
DAV:   9    -0.278866598581E+03    0.10285E-05   -0.18415E-05  3348   0.264E-02
   1 F= -.27886660E+03 E0= -.27886660E+03  d E =-.617005E-27
```

Transport needs the bands' slopes within a few kT of each edge, which a uniform mesh smooths over where a valley is narrow. So the levels were found on an 8×6×6 mesh, and its spacing was then halved, up to three times, wherever a band bends sharply near an edge. That gave 306 distinct k-points, 148 of them on the uniform mesh. 3 valence and 5 conduction bands come within 1.2 eV of the edges, and BoltzTraP2 fitted each by a Fourier series that reaches 103 Å in real space. The density, the levels and the fit took 1512 s on 16 CPUs (Intel Xeon).

These are the levels in eV that VASP returned at the 160 k-points that come nearest to either edge, with the nearest first. V1 is the highest valence level and C1 the lowest conduction level.

| k | V3 | V2 | V1 | C1 | C2 | C3 |
| --- | --- | --- | --- | --- | --- | --- |
| (0, 0, 0) | −0.1469 | 0.3078 | 0.5606 | 4.0165 | 4.4118 | 4.5381 |
| (0.5, 0.5, 0.5) | −0.0963 | 0.1619 | 1.0319 | 4.3112 | 4.5344 | 4.8868 |
| (0.5, 0.5, 0.417) | −0.0832 | 0.1570 | 1.0317 | 4.3217 | 4.5431 | 4.8864 |
| (0.062, 0, 0) | −0.1530 | 0.2954 | 0.5596 | 4.0185 | 4.3875 | 4.6005 |
| (0.5, 0.5, 0.333) | −0.0473 | 0.1441 | 1.0312 | 4.3503 | 4.5680 | 4.8804 |
| (0.5, 0.5, 0.25) | 0.0021 | 0.1280 | 1.0297 | 4.3890 | 4.6058 | 4.8575 |
| (0.5, 0.5, 0.167) | 0.0495 | 0.1159 | 1.0272 | 4.4282 | 4.6482 | 4.8165 |
| (0.5, 0.5, 0.083) | 0.0737 | 0.1192 | 1.0246 | 4.4583 | 4.6803 | 4.7798 |
| (0.5, 0.5, 0) | 0.0765 | 0.1269 | 1.0234 | 4.4700 | 4.6895 | 4.7683 |
| (0.438, 0.5, −0.333) | −0.0473 | 0.1427 | 1.0227 | 4.3690 | 4.5416 | 4.9158 |
| (0.438, 0.5, −0.25) | −0.0009 | 0.1287 | 1.0224 | 4.4055 | 4.5770 | 4.8883 |
| (0.438, 0.5, −0.417) | −0.0793 | 0.1521 | 1.0220 | 4.3371 | 4.5299 | 4.9133 |
| (0.062, 0, −0.083) | −0.1492 | 0.2959 | 0.5503 | 4.0280 | 4.3929 | 4.6261 |
| (0.438, 0.5, 0.5) | −0.0884 | 0.1528 | 1.0211 | 4.3197 | 4.5416 | 4.8953 |
| (0.438, 0.5, −0.167) | 0.0442 | 0.1167 | 1.0208 | 4.4388 | 4.6280 | 4.8407 |
| (0.438, 0.5, 0.417) | −0.0738 | 0.1438 | 1.0205 | 4.3226 | 4.5728 | 4.8749 |
| (0.438, 0.5, 0.333) | −0.0399 | 0.1275 | 1.0202 | 4.3459 | 4.6159 | 4.8572 |
| (0, 0.083, −0.083) | −0.0982 | 0.3311 | 0.5602 | 4.0301 | 4.3982 | 4.5117 |
| (0.438, 0.5, 0.25) | 0.0052 | 0.1101 | 1.0195 | 4.3843 | 4.6583 | 4.8397 |
| (0.438, 0.5, −0.083) | 0.0669 | 0.1174 | 1.0184 | 4.4643 | 4.6749 | 4.8009 |
| (0.438, 0.5, 0.167) | 0.0468 | 0.1006 | 1.0181 | 4.4278 | 4.6897 | 4.8150 |
| (0.5, 0.417, 0.333) | −0.0384 | 0.1507 | 1.0172 | 4.3217 | 4.5665 | 4.8815 |
| (0.062, −0.083, 0.083) | −0.1064 | 0.3321 | 0.5517 | 4.0326 | 4.3595 | 4.5697 |
| (0.438, 0.5, 0.083) | 0.0642 | 0.1114 | 1.0169 | 4.4623 | 4.7041 | 4.7921 |
| (0.438, 0.5, 0) | 0.0676 | 0.1222 | 1.0168 | 4.4750 | 4.6992 | 4.7868 |
| (0.062, −0.083, 0) | −0.0964 | 0.3267 | 0.5487 | 4.0333 | 4.3803 | 4.6010 |
| (0.5, 0.417, 0.25) | 0.0114 | 0.1361 | 1.0164 | 4.3585 | 4.5905 | 4.8509 |
| (0.125, 0, 0) | −0.1689 | 0.2634 | 0.5541 | 4.0341 | 4.3936 | 4.6854 |
| (0.062, 0.083, −0.083) | −0.0995 | 0.3023 | 0.5703 | 4.0344 | 4.3821 | 4.5970 |
| (0, 0, 0.083) | −0.1413 | 0.3110 | 0.5513 | 4.0345 | 4.4108 | 4.5244 |
| (0.5, 0.417, 0.417) | −0.0757 | 0.1620 | 1.0128 | 4.3027 | 4.5504 | 4.9071 |
| (0.438, 0.417, 0.333) | −0.0404 | 0.1350 | 1.0105 | 4.3002 | 4.6179 | 4.8902 |
| (0.5, 0.417, 0.167) | 0.0554 | 0.1266 | 1.0102 | 4.4046 | 4.6166 | 4.8259 |
| (0, 0.083, 0) | −0.0876 | 0.3263 | 0.5582 | 4.0405 | 4.4023 | 4.5289 |
| (0.438, 0.417, 0.25) | 0.0042 | 0.1210 | 1.0092 | 4.3384 | 4.6502 | 4.8546 |
| (0.125, 0, −0.083) | −0.1649 | 0.2641 | 0.5435 | 4.0423 | 4.4094 | 4.7267 |
| (0.438, 0.417, 0.417) | −0.0749 | 0.1490 | 1.0068 | 4.2859 | 4.5818 | 4.9298 |
| (0.125, −0.083, 0) | −0.1134 | 0.3029 | 0.5413 | 4.0438 | 4.3912 | 4.6909 |
| (0.438, −0.417, −0.25) | 0.0187 | 0.1341 | 1.0050 | 4.3887 | 4.5483 | 4.8799 |
| (0.062, 0, 0.083) | −0.1440 | 0.3011 | 0.5513 | 4.0448 | 4.3773 | 4.5554 |
| (0.5, 0.417, 0.5) | −0.0892 | 0.1651 | 1.0049 | 4.3058 | 4.5477 | 4.9259 |
| (0.125, −0.083, 0.083) | −0.1220 | 0.3047 | 0.5475 | 4.0463 | 4.3613 | 4.6601 |
| (0.438, −0.417, −0.333) | −0.0293 | 0.1483 | 1.0034 | 4.3565 | 4.5310 | 4.9021 |
| (0.438, 0.417, 0.167) | 0.0411 | 0.1169 | 1.0028 | 4.3939 | 4.6653 | 4.8337 |
| (0.375, 0.5, −0.167) | 0.0313 | 0.1036 | 1.0015 | 4.4522 | 4.6243 | 4.8670 |
| (0.438, −0.417, −0.167) | 0.0619 | 0.1219 | 1.0015 | 4.4206 | 4.5847 | 4.8560 |
| (0.375, 0.5, −0.25) | −0.0064 | 0.1158 | 1.0014 | 4.4251 | 4.5650 | 4.9212 |
| (0.5, 0.417, 0.083) | 0.0747 | 0.1303 | 1.0008 | 4.4479 | 4.6467 | 4.8125 |
| (0.438, 0.417, 0.5) | −0.0896 | 0.1559 | 0.9996 | 4.2971 | 4.5573 | 4.9668 |
| (0.375, 0.5, −0.083) | 0.0495 | 0.1022 | 0.9994 | 4.4739 | 4.6862 | 4.8236 |
| (0.375, 0.5, −0.333) | −0.0428 | 0.1280 | 0.9990 | 4.3929 | 4.5291 | 4.9513 |
| (0.062, 0.083, 0) | −0.0888 | 0.3001 | 0.5688 | 4.0519 | 4.3775 | 4.5846 |
| (0.438, −0.417, −0.417) | −0.0634 | 0.1570 | 0.9973 | 4.3345 | 4.5326 | 4.9092 |
| (0.375, 0.5, 0) | 0.0466 | 0.1057 | 0.9963 | 4.4829 | 4.7180 | 4.8268 |
| (0.5, 0.417, −0.417) | −0.0767 | 0.1581 | 0.9961 | 4.3303 | 4.5617 | 4.9369 |
| (0.375, 0.5, −0.417) | −0.0644 | 0.1343 | 0.9953 | 4.3591 | 4.5264 | 4.9358 |
| (0.438, −0.417, −0.083) | 0.0772 | 0.1240 | 0.9941 | 4.4451 | 4.6383 | 4.8390 |
| (0.375, 0.5, 0.083) | 0.0415 | 0.0956 | 0.9936 | 4.4682 | 4.7243 | 4.8488 |
| (0.438, 0.417, 0.083) | 0.0564 | 0.1261 | 0.9936 | 4.4535 | 4.6704 | 4.8278 |
| (0.125, 0.083, −0.083) | −0.1078 | 0.2582 | 0.5736 | 4.0563 | 4.3941 | 4.7184 |
| (0.375, 0.5, 0.5) | −0.0670 | 0.1311 | 0.9920 | 4.3357 | 4.5534 | 4.8981 |
| (0.375, 0.5, 0.167) | 0.0346 | 0.0783 | 0.9917 | 4.4306 | 4.7304 | 4.8333 |
| (0.5, 0.417, 0) | 0.0780 | 0.1306 | 0.9916 | 4.4737 | 4.6898 | 4.8025 |
| (0.438, 0.417, −0.417) | −0.0813 | 0.1533 | 0.9913 | 4.3306 | 4.5532 | 4.9915 |
| (0.375, 0.5, 0.25) | 0.0084 | 0.0811 | 0.9904 | 4.3855 | 4.7157 | 4.8199 |
| (0.375, 0.5, 0.417) | −0.0526 | 0.1182 | 0.9901 | 4.3315 | 4.6033 | 4.8612 |
| (0.125, 0, 0.083) | −0.1540 | 0.2687 | 0.5490 | 4.0600 | 4.3724 | 4.6339 |
| (0.375, 0.5, 0.333) | −0.0255 | 0.0990 | 0.9897 | 4.3492 | 4.6648 | 4.8327 |
| (0.438, −0.417, 0.5) | −0.0736 | 0.1562 | 0.9889 | 4.3303 | 4.5517 | 4.9015 |
| (0.5, 0.417, −0.333) | −0.0427 | 0.1431 | 0.9887 | 4.3697 | 4.5926 | 4.9355 |
| (0, 0.167, −0.167) | 0.0014 | 0.3555 | 0.5834 | 4.0616 | 4.3574 | 4.4874 |
| (0.438, −0.417, 0) | 0.0737 | 0.1256 | 0.9857 | 4.4585 | 4.7058 | 4.8223 |
| (0.5, 0.417, −0.083) | 0.0776 | 0.1147 | 0.9852 | 4.4740 | 4.7202 | 4.8113 |
| (0.438, 0.417, 0) | 0.0609 | 0.1292 | 0.9848 | 4.4940 | 4.6903 | 4.8178 |
| (0.5, 0.417, −0.25) | 0.0044 | 0.1248 | 0.9841 | 4.4138 | 4.6375 | 4.9158 |
| (0.438, 0.417, −0.333) | −0.0520 | 0.1425 | 0.9839 | 4.3779 | 4.5734 | 4.9837 |
| (0.5, 0.417, −0.167) | 0.0523 | 0.1102 | 0.9828 | 4.4516 | 4.6880 | 4.8694 |
| (0.375, 0.417, 0.333) | −0.0289 | 0.1055 | 0.9827 | 4.2925 | 4.6564 | 4.9222 |
| (0.375, 0.417, 0.25) | 0.0043 | 0.0914 | 0.9817 | 4.3289 | 4.6923 | 4.8990 |
| (0.438, −0.417, 0.417) | −0.0596 | 0.1452 | 0.9809 | 4.3452 | 4.5862 | 4.8889 |
| (0.375, 0.417, 0.417) | −0.0562 | 0.1226 | 0.9800 | 4.2835 | 4.6076 | 4.9549 |
| (0.438, 0.417, −0.25) | −0.0089 | 0.1276 | 0.9790 | 4.4278 | 4.6170 | 4.9361 |
| (0.438, 0.417, −0.083) | 0.0591 | 0.1188 | 0.9790 | 4.4967 | 4.7151 | 4.8090 |
| (0.438, −0.417, 0.083) | 0.0714 | 0.1083 | 0.9788 | 4.4576 | 4.7565 | 4.8192 |
| (0.125, 0.083, 0) | −0.0978 | 0.2577 | 0.5740 | 4.0710 | 4.3814 | 4.6834 |
| (0.375, −0.417, −0.25) | 0.0204 | 0.1187 | 0.9786 | 4.4105 | 4.5357 | 4.9141 |
| (0.375, −0.417, −0.167) | 0.0568 | 0.1048 | 0.9785 | 4.4288 | 4.5832 | 4.8875 |
| (0.375, 0.417, 0.167) | 0.0269 | 0.0937 | 0.9772 | 4.3867 | 4.7002 | 4.8934 |
| (0.438, 0.417, −0.167) | 0.0350 | 0.1160 | 0.9772 | 4.4702 | 4.6750 | 4.8652 |
| (0.438, −0.417, 0.333) | −0.0276 | 0.1267 | 0.9753 | 4.3749 | 4.6316 | 4.8810 |
| (0.375, 0.417, 0.5) | −0.0703 | 0.1342 | 0.9750 | 4.3022 | 4.5673 | 4.9921 |
| (0.438, −0.417, 0.167) | 0.0570 | 0.0936 | 0.9744 | 4.4408 | 4.7272 | 4.8678 |
| (0.375, −0.417, −0.083) | 0.0611 | 0.1102 | 0.9735 | 4.4412 | 4.6529 | 4.8643 |
| (0.375, −0.417, −0.333) | −0.0196 | 0.1327 | 0.9734 | 4.3858 | 4.5186 | 4.9299 |
| (0.438, −0.417, 0.25) | 0.0151 | 0.1066 | 0.9732 | 4.4104 | 4.6805 | 4.8812 |
| (0.312, 0.5, −0.167) | 0.0168 | 0.0866 | 0.9718 | 4.4415 | 4.6252 | 4.8558 |
| (0.312, 0.5, −0.25) | −0.0108 | 0.1020 | 0.9711 | 4.4182 | 4.5604 | 4.8919 |
| (0.375, 0.417, 0.083) | 0.0333 | 0.1087 | 0.9710 | 4.4528 | 4.6934 | 4.8946 |
| (0.125, 0, −0.167) | −0.1409 | 0.2719 | 0.5199 | 4.0792 | 4.4232 | 4.7395 |
| (0.375, 0.417, −0.417) | −0.0691 | 0.1362 | 0.9695 | 4.3435 | 4.5490 | 5.0260 |
| (0.312, 0.5, −0.083) | 0.0319 | 0.0789 | 0.9682 | 4.4625 | 4.6953 | 4.8175 |
| (0, 0, 0.167) | −0.1235 | 0.3200 | 0.5254 | 4.0831 | 4.4115 | 4.4891 |
| (0.312, 0.5, −0.333) | −0.0322 | 0.1145 | 0.9663 | 4.3914 | 4.5206 | 4.8963 |
| (0.188, 0, 0) | −0.1773 | 0.2220 | 0.5407 | 4.0835 | 4.4594 | 4.7326 |
| (0.375, −0.417, 0) | 0.0473 | 0.1162 | 0.9657 | 4.4479 | 4.7327 | 4.8488 |
| (0.125, −0.167, 0.167) | −0.0279 | 0.3216 | 0.5807 | 4.0842 | 4.3084 | 4.6896 |
| (0.375, 0.417, 0) | 0.0363 | 0.1145 | 0.9653 | 4.5032 | 4.7005 | 4.8560 |
| (0.375, 0.417, −0.333) | −0.0516 | 0.1294 | 0.9649 | 4.3964 | 4.5599 | 5.0075 |
| (0.375, −0.417, −0.417) | −0.0454 | 0.1394 | 0.9648 | 4.3631 | 4.5306 | 4.9151 |
| (0.375, 0.417, −0.25) | −0.0207 | 0.1178 | 0.9620 | 4.4474 | 4.6030 | 4.9406 |
| (0.375, 0.417, −0.083) | 0.0338 | 0.1088 | 0.9620 | 4.5122 | 4.7234 | 4.8048 |
| (0.312, 0.5, 0) | 0.0248 | 0.0824 | 0.9618 | 4.4722 | 4.7282 | 4.8327 |
| (0.375, 0.417, −0.167) | 0.0135 | 0.1081 | 0.9610 | 4.4880 | 4.6699 | 4.8570 |
| (0.188, −0.083, 0) | −0.1286 | 0.2655 | 0.5323 | 4.0893 | 4.4584 | 4.7510 |
| (0.125, −0.167, 0) | −0.0248 | 0.3248 | 0.5656 | 4.0899 | 4.3849 | 4.7182 |
| (0.312, 0.5, −0.417) | −0.0404 | 0.1191 | 0.9592 | 4.3606 | 4.5160 | 4.8681 |
| (0.375, −0.417, 0.083) | 0.0370 | 0.1059 | 0.9574 | 4.4461 | 4.7881 | 4.8458 |
| (0.375, −0.417, 0.5) | −0.0503 | 0.1357 | 0.9554 | 4.3531 | 4.5656 | 4.8746 |
| (0.312, 0.5, 0.083) | 0.0142 | 0.0796 | 0.9549 | 4.4588 | 4.7250 | 4.8659 |
| (0.188, 0, −0.083) | −0.1697 | 0.2259 | 0.5281 | 4.0963 | 4.4789 | 4.7628 |
| (0.312, 0.5, 0.5) | −0.0367 | 0.1135 | 0.9522 | 4.3373 | 4.5411 | 4.8326 |
| (0.375, −0.417, 0.167) | 0.0306 | 0.0882 | 0.9502 | 4.4326 | 4.7785 | 4.8364 |
| (0.312, 0.5, 0.167) | 0.0085 | 0.0696 | 0.9493 | 4.4233 | 4.7121 | 4.8373 |
| (0, 0.167, 0) | 0.0073 | 0.3435 | 0.5729 | 4.1005 | 4.3871 | 4.5131 |
| (0.375, −0.417, 0.417) | −0.0374 | 0.1219 | 0.9480 | 4.3598 | 4.6189 | 4.8329 |
| (0.312, 0.5, 0.417) | −0.0254 | 0.0984 | 0.9472 | 4.3315 | 4.5858 | 4.8100 |
| (0.312, 0.5, 0.25) | 0.0027 | 0.0664 | 0.9459 | 4.3808 | 4.6815 | 4.8187 |
| (0.375, −0.417, 0.25) | 0.0138 | 0.0860 | 0.9456 | 4.4083 | 4.7421 | 4.8081 |
| (0.312, 0.5, 0.333) | −0.0104 | 0.0791 | 0.9450 | 4.3469 | 4.6372 | 4.8067 |
| (0.375, −0.417, 0.333) | −0.0134 | 0.1022 | 0.9446 | 4.3806 | 4.6831 | 4.8067 |
| (0.312, −0.417, −0.167) | 0.0433 | 0.0872 | 0.9436 | 4.4071 | 4.6015 | 4.8852 |
| (0.125, 0.167, −0.167) | −0.0021 | 0.2686 | 0.6167 | 4.1062 | 4.3861 | 4.6552 |
| (0.5, 0.333, 0.333) | −0.0156 | 0.1632 | 0.9432 | 4.2959 | 4.5831 | 4.9504 |
| (0.438, 0.333, 0.333) | −0.0273 | 0.1505 | 0.9425 | 4.2624 | 4.6302 | 4.9702 |
| (0.312, −0.417, −0.25) | 0.0169 | 0.1033 | 0.9415 | 4.3922 | 4.5519 | 4.9017 |
| (0.5, 0.333, 0.25) | 0.0312 | 0.1508 | 0.9394 | 4.3336 | 4.5890 | 4.9222 |
| (0.5, 0.333, 0.417) | −0.0536 | 0.1734 | 0.9390 | 4.2831 | 4.5816 | 4.9866 |
| (0.438, 0.333, 0.417) | −0.0617 | 0.1617 | 0.9387 | 4.2559 | 4.6116 | 5.0209 |
| (0.312, 0.417, 0.417) | −0.0228 | 0.0991 | 0.9384 | 4.2821 | 4.5947 | 4.8785 |
| (0.312, 0.417, −0.333) | −0.0343 | 0.1183 | 0.9382 | 4.3983 | 4.5380 | 4.8671 |
| (0.312, 0.417, −0.417) | −0.0383 | 0.1216 | 0.9381 | 4.3462 | 4.5306 | 4.8673 |
| (0.312, 0.417, −0.25) | −0.0203 | 0.1085 | 0.9381 | 4.4422 | 4.5841 | 4.8505 |
| (0.312, 0.417, −0.167) | 0.0006 | 0.0975 | 0.9371 | 4.4734 | 4.6591 | 4.8074 |
| (0.312, 0.417, 0.25) | 0.0131 | 0.0633 | 0.9365 | 4.3213 | 4.6790 | 4.9306 |
| (0.312, 0.417, −0.083) | 0.0168 | 0.0919 | 0.9353 | 4.4901 | 4.7236 | 4.7799 |
| (0.25, 0.5, −0.25) | −0.0046 | 0.1047 | 0.9352 | 4.3705 | 4.5316 | 4.8131 |
| (0.188, 0.083, −0.083) | −0.1145 | 0.2111 | 0.5665 | 4.1147 | 4.4638 | 4.7808 |
| (0.25, 0.5, −0.167) | 0.0097 | 0.0859 | 0.9342 | 4.3906 | 4.5969 | 4.8104 |
| (0.312, −0.417, −0.333) | −0.0107 | 0.1189 | 0.9341 | 4.3730 | 4.5318 | 4.8971 |
| (0.312, 0.417, 0.083) | 0.0189 | 0.0848 | 0.9333 | 4.4323 | 4.7111 | 4.9080 |
| (0.312, −0.417, 0) | 0.0152 | 0.1047 | 0.9317 | 4.4263 | 4.7320 | 4.8535 |
| (0.125, 0, 0.167) | −0.1221 | 0.2770 | 0.5299 | 4.1183 | 4.3460 | 4.5876 |
| (0.25, 0.5, −0.333) | −0.0110 | 0.1182 | 0.9302 | 4.3483 | 4.4845 | 4.7962 |
| (0.5, 0.333, 0.167) | 0.0664 | 0.1454 | 0.9288 | 4.3896 | 4.6023 | 4.9082 |
| (0.5, 0.333, 0.5) | −0.0692 | 0.1751 | 0.9287 | 4.2964 | 4.5888 | 5.0076 |
| (0.25, 0.5, −0.083) | 0.0201 | 0.0712 | 0.9274 | 4.4096 | 4.6584 | 4.7982 |
| (0.438, −0.333, −0.333) | 0.0020 | 0.1590 | 0.9236 | 4.3401 | 4.5468 | 4.9519 |
| (0.312, −0.417, −0.417) | −0.0248 | 0.1256 | 0.9234 | 4.3542 | 4.5409 | 4.8613 |
| (0.438, −0.333, −0.25) | 0.0482 | 0.1447 | 0.9230 | 4.3747 | 4.5451 | 4.9346 |
| (0, 0.167, −0.333) | 0.0461 | 0.3488 | 0.5548 | 4.1285 | 4.3427 | 4.4743 |

BoltzTraP2 returned 1.0333 eV for the valence band's top and 4.0165 eV for the conduction band's bottom. Their difference is a gap of 2.983 eV, against 3.025 eV in the run that relaxed the cell, which had rVV10 and other settings. A semilocal gap is too narrow, and a hybrid functional widens it by mixing in exact exchange. In separate runs in our DFT code, the dielectric-dependent hybrid of r²SCAN made this state's gap 1.289 eV wider than r²SCAN did, so for transport the two sides were moved that much further apart. That matters only for carriers that heat excites across it, and leaves the masses as they are.

A series can swing between its points, so 40 further k-points beside the edges were calculated and kept out of the fit:

| k | V1 calculated | V1 fitted | C1 calculated | C1 fitted |
| --- | --- | --- | --- | --- |
| (0.004, −0.012, −0.007) | 0.5602 | 0.5602 | 4.0174 | 4.0173 |
| (−0.02, −0.009, 0.019) | 0.5606 | 0.5607 | 4.0168 | 4.0168 |
| (−0.012, 0.032, −0.047) | 0.5586 | 0.5584 | 4.0202 | 4.0202 |
| (−0.051, 0.059, 0.038) | 0.5473 | 0.5469 | 4.0330 | 4.0328 |
| (0.004, −0.012, 0.159) | 0.5309 | 0.5310 | 4.0731 | 4.0732 |
| (−0.02, −0.009, 0.185) | 0.5205 | 0.5197 | 4.0852 | 4.0858 |
| (−0.012, 0.032, 0.12) | 0.5348 | 0.5346 | 4.0655 | 4.0652 |
| (−0.051, 0.059, 0.205) | 0.4883 | 0.4887 | 4.1237 | 4.1238 |
| (0.004, 0.155, −0.174) | 0.5759 | 0.5761 | 4.0594 | 4.0590 |
| (−0.02, 0.158, −0.148) | 0.5749 | 0.5760 | 4.0573 | 4.0571 |
| (−0.012, 0.199, −0.214) | 0.6026 | 0.6020 | 4.0772 | 4.0772 |
| (−0.051, 0.226, −0.129) | 0.6234 | 0.6224 | 4.0938 | 4.0944 |
| (0.129, −0.012, −0.007) | 0.5507 | 0.5504 | 4.0341 | 4.0342 |
| (0.105, −0.009, 0.019) | 0.5552 | 0.5551 | 4.0279 | 4.0279 |
| (0.113, 0.032, −0.047) | 0.5604 | 0.5606 | 4.0326 | 4.0325 |
| (0.074, 0.059, 0.038) | 0.5620 | 0.5621 | 4.0554 | 4.0550 |
| (0.129, −0.012, −0.174) | 0.5116 | 0.5116 | 4.0890 | 4.0890 |
| (0.105, −0.009, −0.148) | 0.5255 | 0.5253 | 4.0636 | 4.0634 |
| (0.113, 0.032, −0.214) | 0.5195 | 0.5186 | 4.0937 | 4.0939 |
| (0.074, 0.059, −0.129) | 0.5572 | 0.5571 | 4.0385 | 4.0381 |
| (0.379, 0.488, −0.174) | 1.0009 | 1.0009 | 4.4538 | 4.4538 |
| (0.355, 0.491, −0.148) | 0.9917 | 0.9917 | 4.4618 | 4.4620 |
| (0.363, −0.468, −0.214) | 0.9955 | 0.9953 | 4.4301 | 4.4302 |
| (0.324, −0.441, −0.129) | 0.9643 | 0.9642 | 4.4302 | 4.4299 |
| (−0.496, 0.488, −0.007) | 1.0227 | 1.0226 | 4.4700 | 4.4700 |
| (0.48, 0.491, 0.019) | 1.0226 | 1.0226 | 4.4703 | 4.4703 |
| (0.488, −0.468, −0.047) | 1.0209 | 1.0208 | 4.4625 | 4.4627 |
| (0.449, −0.441, 0.038) | 1.0009 | 1.0008 | 4.4644 | 4.4645 |
| (−0.496, 0.488, 0.159) | 1.0284 | 1.0284 | 4.4281 | 4.4282 |
| (0.48, 0.491, 0.185) | 1.0282 | 1.0281 | 4.4154 | 4.4154 |
| (0.488, −0.468, 0.12) | 1.0161 | 1.0161 | 4.4532 | 4.4531 |
| (0.449, −0.441, 0.205) | 0.9952 | 0.9952 | 4.4252 | 4.4252 |
| (−0.496, 0.488, 0.326) | 1.0328 | 1.0328 | 4.3504 | 4.3504 |
| (0.48, 0.491, 0.352) | 1.0315 | 1.0315 | 4.3369 | 4.3370 |
| (0.488, −0.468, 0.286) | 1.0188 | 1.0189 | 4.3804 | 4.3805 |
| (0.449, −0.441, 0.371) | 0.9990 | 0.9991 | 4.3526 | 4.3525 |
| (−0.496, 0.488, 0.493) | 1.0313 | 1.0314 | 4.3112 | 4.3112 |
| (0.48, 0.491, −0.481) | 1.0304 | 1.0305 | 4.3128 | 4.3128 |
| (0.488, −0.468, 0.453) | 1.0249 | 1.0250 | 4.3179 | 4.3179 |
| (0.449, −0.441, −0.462) | 1.0109 | 1.0110 | 4.3249 | 4.3247 |

Over all the bands, weighted by how near each level is to its edge, the root mean square miss is 1.1 meV. The series overshoots the calculated edges by 1 meV at most.

### Valleys and band edges

A valley is a minimum of a band's distance from the gap. Minima with a barrier of under 15 meV between them count as one valley, which is placed at a point of symmetry if it holds one, and its depth is that of its lowest point. These lie within 0.3 eV of their edge. Copies are those that symmetry makes, less any that are joined in that way, and more copies or bands hold more carriers at the same energy.

| Carriers | k | Depth (eV) | Copies | Bands |
| --- | --- | --- | --- | --- |
| holes | (0.5, 0.5, 0.5) | 0.000 | 1 | 1 |
| electrons | (0, 0, 0) | 0.000 | 1 | 1 |
| electrons | (0.083, −0.333, 0.292) | 0.237 | 2 | 1 |

The highest valence band is 0.62 eV wide among the calculated points, and the lowest conduction band 0.59 eV.

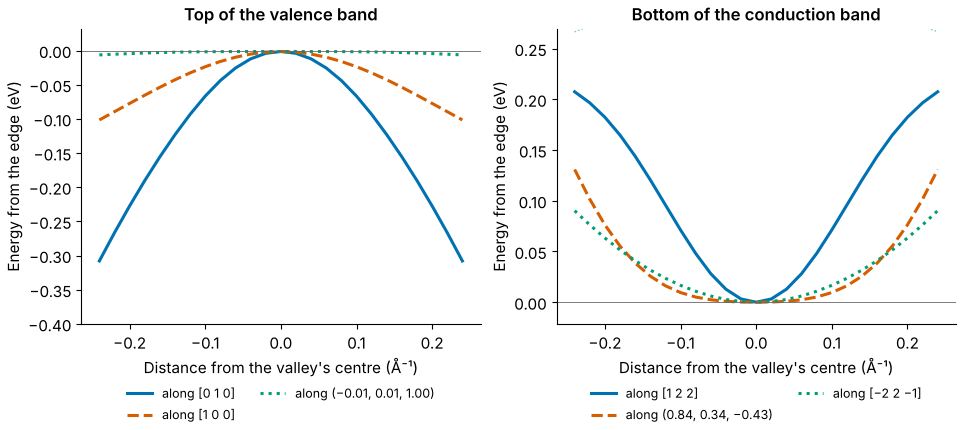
The interpolated bands of CsAl3HgH12 (S35) near each edge, in r²SCAN, along the three principal axes of that side's conductivity. Thick lines are the band at the edge, and thin ones any of the next three that come into view. The two panels have their own scales.

The band at the holes' edge, in eV from that edge, through k = (0.5, 0.5, 0.5):

| Distance (Å⁻¹) | Along [0 1 0] | Along [1 0 0] | Along (−0.01, 0.01, 1.00) |
| --- | --- | --- | --- |
| −0.24 | −0.3080 | −0.1016 | −0.0064 |
| −0.22 | −0.2667 | −0.0895 | −0.0054 |
| −0.20 | −0.2275 | −0.0774 | −0.0045 |
| −0.18 | −0.1904 | −0.0654 | −0.0036 |
| −0.16 | −0.1556 | −0.0538 | −0.0030 |
| −0.14 | −0.1232 | −0.0428 | −0.0024 |
| −0.12 | −0.0934 | −0.0327 | −0.0020 |
| −0.10 | −0.0667 | −0.0237 | −0.0018 |
| −0.08 | −0.0439 | −0.0160 | −0.0016 |
| −0.06 | −0.0256 | −0.0098 | −0.0015 |
| −0.04 | −0.0122 | −0.0052 | −0.0015 |
| −0.02 | −0.0041 | −0.0023 | −0.0014 |
| 0.00 | −0.0014 | −0.0014 | −0.0014 |
| 0.02 | −0.0041 | −0.0023 | −0.0014 |
| 0.04 | −0.0122 | −0.0052 | −0.0015 |
| 0.06 | −0.0256 | −0.0098 | −0.0015 |
| 0.08 | −0.0439 | −0.0160 | −0.0016 |
| 0.10 | −0.0667 | −0.0237 | −0.0018 |
| 0.12 | −0.0934 | −0.0327 | −0.0020 |
| 0.14 | −0.1232 | −0.0428 | −0.0024 |
| 0.16 | −0.1556 | −0.0538 | −0.0030 |
| 0.18 | −0.1904 | −0.0654 | −0.0036 |
| 0.20 | −0.2275 | −0.0774 | −0.0045 |
| 0.22 | −0.2667 | −0.0895 | −0.0054 |
| 0.24 | −0.3080 | −0.1016 | −0.0064 |

Its rise is its mean move away from the gap at ±0.04 Å⁻¹, and a parabola has m/mₑ = 3.81 eV Å² × k² over that rise. These masses are the fitted series' at this one point, and the next section's average over all the warm carriers.

| Along | Rise (meV) | Mass (mₑ) |
| --- | --- | --- |
| [0 1 0] | 10.80 | 0.56 |
| [1 0 0] | 3.80 | 1.6 |
| (−0.01, 0.01, 1.00) | 0.10 | flat |

The band at the electrons' edge, in eV from that edge, through k = (0, 0, 0):

| Distance (Å⁻¹) | Along [1 2 2] | Along (0.84, 0.34, −0.43) | Along [−2 2 −1] |
| --- | --- | --- | --- |
| −0.24 | 0.2074 | 0.1308 | 0.0902 |
| −0.22 | 0.1965 | 0.1015 | 0.0762 |
| −0.20 | 0.1823 | 0.0762 | 0.0633 |
| −0.18 | 0.1647 | 0.0553 | 0.0515 |
| −0.16 | 0.1439 | 0.0386 | 0.0410 |
| −0.14 | 0.1206 | 0.0257 | 0.0317 |
| −0.12 | 0.0959 | 0.0162 | 0.0236 |
| −0.10 | 0.0712 | 0.0095 | 0.0166 |
| −0.08 | 0.0481 | 0.0051 | 0.0108 |
| −0.06 | 0.0281 | 0.0024 | 0.0061 |
| −0.04 | 0.0128 | 0.0009 | 0.0027 |
| −0.02 | 0.0032 | 0.0002 | 0.0007 |
| 0.00 | 0.0000 | 0.0000 | 0.0000 |
| 0.02 | 0.0032 | 0.0002 | 0.0007 |
| 0.04 | 0.0128 | 0.0009 | 0.0027 |
| 0.06 | 0.0281 | 0.0024 | 0.0061 |
| 0.08 | 0.0481 | 0.0051 | 0.0108 |
| 0.10 | 0.0712 | 0.0095 | 0.0166 |
| 0.12 | 0.0959 | 0.0162 | 0.0236 |
| 0.14 | 0.1206 | 0.0257 | 0.0317 |
| 0.16 | 0.1439 | 0.0386 | 0.0410 |
| 0.18 | 0.1647 | 0.0553 | 0.0515 |
| 0.20 | 0.1823 | 0.0762 | 0.0633 |
| 0.22 | 0.1965 | 0.1015 | 0.0762 |
| 0.24 | 0.2074 | 0.1308 | 0.0902 |

Its rises and masses are found in the same way. A rise that is smaller than the fit's miss gives only a rough mass.

| Along | Rise (meV) | Mass (mₑ) |
| --- | --- | --- |
| [1 2 2] | 12.80 | 0.48 |
| (0.84, 0.34, −0.43) | 0.90 | 6.8 |
| [−2 2 −1] | 2.70 | 2.3 |

### Effective masses

The mass that counts for conduction averages over every valley and band that the carriers occupy. With one time τ between collisions, σ = ne²τ/m, so the calculated σ/τ and n give the tensor 1/m without any knowledge of τ.

For holes at 300 K, BoltzTraP2 returned these densities and conductivities, with σ/τ in 10¹⁶ S/(m s):

| Fermi level into the band (eV) | Holes per cm³ | xx | xy | xz | yy | yz | zz |
| --- | --- | --- | --- | --- | --- | --- | --- |
| −0.240 | 1.05×10¹⁶ | 0.0136 | −0.0036 | 0.0002 | 0.0511 | −0.0004 | 0.0009 |
| −0.220 | 2.27×10¹⁶ | 0.0295 | −0.0079 | 0.0004 | 0.1107 | −0.0008 | 0.0019 |
| −0.200 | 4.91×10¹⁶ | 0.0640 | −0.0171 | 0.0010 | 0.2400 | −0.0018 | 0.0042 |
| −0.180 | 1.06×10¹⁷ | 0.1386 | −0.0372 | 0.0021 | 0.5201 | −0.0038 | 0.0091 |
| −0.160 | 2.31×10¹⁷ | 0.3004 | −0.0805 | 0.0046 | 1.1267 | −0.0083 | 0.0196 |
| −0.140 | 5.00×10¹⁷ | 0.6504 | −0.1743 | 0.0099 | 2.4397 | −0.0179 | 0.0425 |
| −0.120 | 1.08×10¹⁸ | 1.4063 | −0.3769 | 0.0213 | 5.2761 | −0.0386 | 0.0919 |
| −0.100 | 2.33×10¹⁸ | 3.0321 | −0.8127 | 0.0459 | 11.3796 | −0.0826 | 0.1980 |
| −0.080 | 5.00×10¹⁸ | 6.4980 | −1.7423 | 0.0979 | 24.4045 | −0.1746 | 0.4236 |
| −0.060 | 1.06×10¹⁹ | 13.7514 | −3.6894 | 0.2051 | 51.7213 | −0.3586 | 0.8935 |
| −0.040 | 2.20×10¹⁹ | 28.3804 | −7.6247 | 0.4147 | 107.0610 | −0.6968 | 1.8324 |
| −0.020 | 4.37×10¹⁹ | 55.9411 | −15.0728 | 0.7859 | 212.2360 | −1.2253 | 3.5718 |
| 0.000 | 8.11×10¹⁹ | 102.4610 | −27.7678 | 1.3421 | 392.6350 | −1.8530 | 6.4360 |

Between those rows, the 1.0×10¹⁷ holes per cm³ of a net doping of 10¹⁷ have this σ/τ, in the same unit:

```
    0.1302    -0.0349     0.0020
   -0.0349     0.4883    -0.0036
    0.0020    -0.0036     0.0085
```

Dividing by ne²/mₑ = 0.2818, also in that unit, gives 1/m in 1/mₑ:

```
    0.462    -0.124     0.007
   -0.124     1.733    -0.013
    0.007    -0.013     0.030
```

Its principal masses are 0.57 along [0 1 0], 2.2 along [1 0 0] and over 30 along (−0.01, 0.01, 1.00). The conductivity mass of grains side by side is their harmonic mean, 1.35 mₑ. The Fermi level lies 0.182 eV from the edge, inside the gap, where one parabolic band of free electrons would hold 2.23×10¹⁶ per cm³. The density-of-states mass is therefore (1.00×10¹⁷/2.23×10¹⁶)^(2/3) = 2.72 mₑ.

With four different tenths of the k-points left out of the fit, though never the two at the edges, the conductivity mass is 1.348, 1.348, 1.348 and 1.349. Its largest change, 0.0012 mₑ, is taken as the error from the sampling.

For electrons at 300 K, BoltzTraP2 returned these densities and conductivities, with σ/τ in 10¹⁶ S/(m s):

| Fermi level into the band (eV) | Electrons per cm³ | xx | xy | xz | yy | yz | zz |
| --- | --- | --- | --- | --- | --- | --- | --- |
| −0.220 | 1.01×10¹⁶ | 0.0149 | 0.0039 | 0.0025 | 0.0258 | 0.0159 | 0.0326 |
| −0.200 | 2.18×10¹⁶ | 0.0323 | 0.0085 | 0.0054 | 0.0560 | 0.0344 | 0.0707 |
| −0.180 | 4.72×10¹⁶ | 0.0701 | 0.0184 | 0.0118 | 0.1213 | 0.0746 | 0.1532 |
| −0.160 | 1.02×10¹⁷ | 0.1519 | 0.0398 | 0.0256 | 0.2628 | 0.1617 | 0.3319 |
| −0.140 | 2.22×10¹⁷ | 0.3291 | 0.0861 | 0.0554 | 0.5691 | 0.3502 | 0.7186 |
| −0.120 | 4.79×10¹⁷ | 0.7122 | 0.1863 | 0.1197 | 1.2308 | 0.7574 | 1.5541 |
| −0.100 | 1.03×10¹⁸ | 1.5387 | 0.4020 | 0.2578 | 2.6548 | 1.6339 | 3.3521 |
| −0.080 | 2.22×10¹⁸ | 3.3114 | 0.8628 | 0.5515 | 5.6945 | 3.5051 | 7.1903 |
| −0.060 | 4.73×10¹⁸ | 7.0700 | 1.8321 | 1.1623 | 12.0740 | 7.4333 | 15.2452 |
| −0.040 | 9.85×10¹⁸ | 14.8553 | 3.8076 | 2.3792 | 25.0169 | 15.4083 | 31.5860 |
| −0.020 | 1.98×10¹⁹ | 30.3014 | 7.6083 | 4.6170 | 49.6940 | 30.6328 | 62.7374 |
| 0.000 | 3.76×10¹⁹ | 58.8800 | 14.2793 | 8.2278 | 92.2953 | 56.9703 | 116.4970 |
| +0.020 | 6.63×10¹⁹ | 107.0300 | 24.6574 | 13.0799 | 156.8440 | 96.9748 | 197.8550 |

Between those rows, the 1.0×10¹⁷ electrons per cm³ of a net doping of 10¹⁷ have this σ/τ, in the same unit:

```
    0.1485     0.0389     0.0250
    0.0389     0.2569     0.1581
    0.0250     0.1581     0.3244
```

Dividing by ne²/mₑ = 0.2818, also in that unit, gives 1/m in 1/mₑ:

```
    0.527     0.138     0.089
    0.138     0.912     0.561
    0.089     0.561     1.151
```

Its principal masses are 0.61 along [1 2 2], 1.9 along (0.83, 0.34, −0.43) and 2.4 along [−2 2 −1]. The conductivity mass of grains side by side is their harmonic mean, 1.16 mₑ. The Fermi level lies 0.161 eV from the edge, inside the gap, where one parabolic band of free electrons would hold 5.03×10¹⁶ per cm³. The density-of-states mass is therefore (1.00×10¹⁷/5.03×10¹⁶)^(2/3) = 1.58 mₑ.

With four different tenths of the k-points left out of the fit, though never the two at the edges, the conductivity mass is 1.156, 1.163, 1.156 and 1.152. Its largest change, 0.0060 mₑ, is taken as the error from the sampling. BoltzTraP2's four fits and sums, for both carriers, took 18 s on 4 CPUs (AMD EPYC).

Hotter carriers reach further from the edge, where a band is no longer a parabola and other valleys begin:

| Carriers | T (K) | Lightest | Middle | Heaviest | Conductivity mass | Density-of-states mass |
| --- | --- | --- | --- | --- | --- | --- |
| holes | 300 | 0.573 | 2.22 | over 30 | 1.35 | 2.72 |
| holes | 600 | 0.614 | 2.74 | over 30 | 1.49 | 2.35 |
| holes | 900 | 0.669 | 3.50 | over 30 | 1.67 | 2.18 |
| electrons | 300 | 0.614 | 1.86 | 2.35 | 1.16 | 1.58 |
| electrons | 600 | 0.976 | 1.74 | 3.26 | 1.57 | 1.73 |
| electrons | 900 | 1.57 | 1.87 | 4.27 | 2.13 | 1.97 |

### The undoped crystal

A band holds carriers as N = 2(m kT/2πħ²)^(3/2) levels at its edge would, with m the density-of-states mass above. Heat then excites nᵢ = √(N_c N_v) exp(−E_g/2kT) of each kind. The gap is 2.983 + 1.289 = 4.272 eV, with the correction from the dielectric-dependent hybrid of r²SCAN, and is kept at its value for atoms at rest. Hybrids differ in how much exact exchange they mix in, and so in the gap. In the calculation of this polymorph's optics, HSE06 widens it by 3.328 − 2.960 = 0.368 eV. That would multiply nᵢ at 300 K by exp((1.289 − 0.368) eV/2kT), which is about 5.4×10⁷, and shows how uncertain nᵢ is.

| T (K) | N_c (per cm³) | N_v (per cm³) | E_g/2kT | nᵢ (per cm³) | Fermi level above the valence top (eV) |
| --- | --- | --- | --- | --- | --- |
| 300 | 4.99×10¹⁹ | 1.13×10²⁰ | 82.63 | 9.76×10⁻¹⁷ | 2.147 |
| 600 | 1.62×10²⁰ | 2.56×10²⁰ | 41.31 | 232 | 2.148 |
| 900 | 3.61×10²⁰ | 4.20×10²⁰ | 27.54 | 4.25×10⁸ | 2.142 |

### The Hall effect

With one kind of carrier alone, a Hall measurement gives n/r in place of the carriers' density n. With one time between collisions, the factor r is 1 for a single parabolic band, and departs from it where bands are warped or where light and heavy carriers conduct together. The sums were taken on a mesh of 99×63×55. For each carrier, S is the sum of v²(−∂f/∂E) along an axis, in 1/mₑ, and A is that of the slopes times the band's curvature in the plane of two axes, in 1/mₑ². For a field along axis 3, r₃ = A₁₂/(S₁S₂), and likewise for the others. None is given where the carriers would have to move along an axis with a mass over 3, since they would hop. A time that changes with energy would raise r. The fit and these sums took 6 s on 16 CPUs (AMD EPYC).

For holes, axes 1, 2 and 3 lie along [0 1 0], [1 0 0] and (−0.01, 0.01, 1.00).

| T (K) | Per cm³ | S₁ | S₂ | S₃ | A₂₃ | A₁₃ | A₁₂ | r₃ |
| --- | --- | --- | --- | --- | --- | --- | --- | --- |
| 300 | 10¹⁷ | 1.745 | 0.4501 | 0.03002 | 0.01264 | 0.02111 | 0.7798 | 0.99 |
| 300 | 10¹⁹ | 1.743 | 0.4485 | 0.02975 | 0.01242 | 0.02086 | 0.7761 | 0.99 |
| 300 | 10²⁰ | 1.725 | 0.4334 | 0.02767 | 0.01061 | 0.01954 | 0.7416 | 0.99 |
| 600 | 10¹⁷ | 1.629 | 0.3644 | 0.02417 | 0.006954 | 0.02052 | 0.6016 | 1.01 |
| 600 | 10¹⁹ | 1.627 | 0.3630 | 0.02407 | 0.006858 | 0.02051 | 0.5986 | 1.01 |
| 600 | 10²⁰ | 1.609 | 0.3493 | 0.02321 | 0.006014 | 0.02050 | 0.5705 | 1.02 |
| 900 | 10¹⁷ | 1.494 | 0.2858 | 0.02058 | 0.004023 | 0.01724 | 0.4540 | 1.06 |
| 900 | 10¹⁹ | 1.492 | 0.2846 | 0.02052 | 0.003970 | 0.01720 | 0.4516 | 1.06 |
| 900 | 10²⁰ | 1.474 | 0.2732 | 0.01997 | 0.003501 | 0.01685 | 0.4299 | 1.07 |

For electrons, axes 1, 2 and 3 lie along [1 2 2], (0.83, 0.34, −0.43) and [−2 2 −1].

| T (K) | Per cm³ | S₁ | S₂ | S₃ | A₂₃ | A₁₃ | A₁₂ | r₁ | r₂ | r₃ |
| --- | --- | --- | --- | --- | --- | --- | --- | --- | --- | --- |
| 300 | 10¹⁷ | 1.627 | 0.5377 | 0.4252 | 0.2349 | 0.6806 | 0.8281 | 1.03 | 0.98 | 0.95 |
| 300 | 10¹⁹ | 1.608 | 0.5429 | 0.4222 | 0.2359 | 0.6671 | 0.8274 | 1.03 | 0.98 | 0.95 |
| 300 | 10²⁰ | 1.437 | 0.5753 | 0.3947 | 0.2327 | 0.5505 | 0.7924 | 1.04 | 0.97 | 0.96 |
| 600 | 10¹⁷ | 1.024 | 0.5436 | 0.3393 | 0.1649 | 0.3639 | 0.5489 | 0.93 | 1.05 | 0.99 |
| 600 | 10¹⁹ | 1.012 | 0.5437 | 0.3377 | 0.1636 | 0.3580 | 0.5437 | 0.93 | 1.05 | 0.99 |
| 600 | 10²⁰ | 0.9167 | 0.5426 | 0.3243 | 0.1513 | 0.3095 | 0.4963 | 0.91 | 1.04 | 1.00 |
| 900 | 10¹⁷ | 0.6355 | 0.4912 | 0.2807 | 0.09891 | 0.2006 | 0.3256 | 0.79 | 1.12 | 1.04 |
| 900 | 10¹⁹ | 0.6306 | 0.4907 | 0.2800 | 0.09814 | 0.1984 | 0.3228 | 0.78 | 1.12 | 1.04 |
| 900 | 10²⁰ | 0.5885 | 0.4862 | 0.2739 | 0.09133 | 0.1800 | 0.2992 | 0.76 | 1.12 | 1.05 |

### Limits

A mass's error bar is its largest change when a tenth of the k-points is left out of the fit. That covers the sampling alone, and not the functional or the model. Along (−0.01, 0.01, 1.00) the holes' mass is over 3, so their motion that way would be by hopping, and band transport's values along it aren't to be believed. Spin–orbit coupling is left out of S35, though heavy elements make up much of a band edge in the run that relaxed the cell, so that side's mass is uncertain. No Boltzmann mobility is given. It would need the static permittivity and the elastic constants of this cell from DFT. Whether the crystal can be doped is a question for its defects.

## Thermoelectric transport in CsAl3HgH12 (S35)

The bands are VASP's, in r²SCAN, with a Hubbard U where the polymorph has one.

The values are those of state S35, which stands for the polymorph. The bands, and any rates of scattering, are those of the calculation of the carriers.

### From the bands alone

The Seebeck coefficient S is the mean entropy that a carrier takes with it, over its charge. It depends on how the time between collisions changes with energy, and not on its size, so with few carriers, all of one kind, the bands nearly settle it. Rigid bands are filled to each doping. Two simple models show how much it hangs on the scattering: one time for all carriers, and a rate in proportion to the density of states, as sound waves give. σ/τ is the conductivity for each second of that one time. A mean S is tr(σS)/tr σ, in which each direction counts by its conductivity, so off-diagonal terms can put it outside the three entries shown. The second model's rate can turn the sign of S, which is that model's doing and no prediction. Where heat excites about as many carriers as the doping gives, electrons and holes cancel in S, which then hangs on the gap and on the ratio of their times.

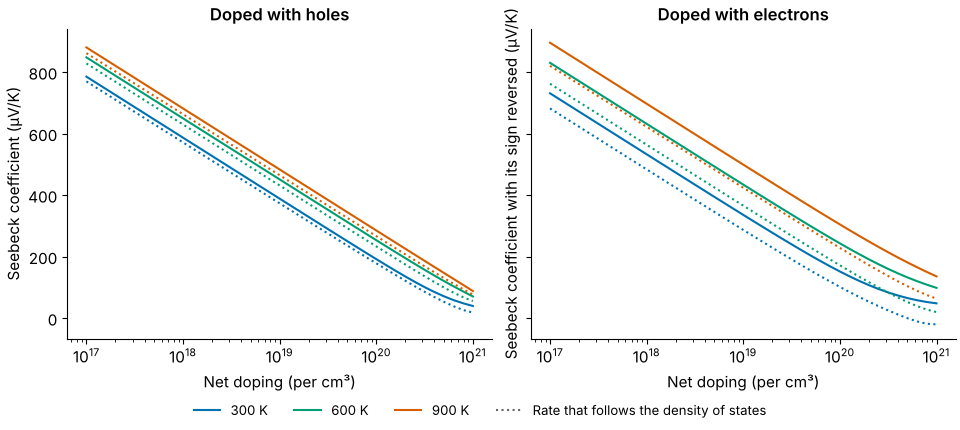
The Seebeck coefficient of CsAl3HgH12 (S35) from its bands alone, for grains side by side. Solid lines give every carrier the same time between collisions, and dotted ones a rate of scattering in proportion to the density of states.

With holes, BoltzTraP2's sums give the following, with S in μV/K:

| T (K) | Net doping per cm³ | Fermi level into the band (eV) | S xx | S yy | S zz | Mean S | Mean S in the second model | σ/τ (S/(m s)) |
| --- | --- | --- | --- | --- | --- | --- | --- | --- |
| 300 | 10¹⁷ | −0.182 | +777 | +788 | +767 | +785 | +770 | 2.09×10¹⁵ |
| 300 | 3×10¹⁷ | −0.153 | +682 | +693 | +673 | +691 | +675 | 6.27×10¹⁵ |
| 300 | 10¹⁸ | −0.122 | +579 | +590 | +569 | +587 | +571 | 2.09×10¹⁶ |
| 300 | 3×10¹⁸ | −0.093 | +484 | +495 | +474 | +492 | +477 | 6.27×10¹⁶ |
| 300 | 10¹⁹ | −0.062 | +380 | +391 | +371 | +388 | +373 | 2.09×10¹⁷ |
| 300 | 3×10¹⁹ | −0.031 | +286 | +297 | +277 | +294 | +280 | 6.24×10¹⁷ |
| 300 | 10²⁰ | +0.008 | +183 | +195 | +178 | +192 | +178 | 2.05×10¹⁸ |
| 300 | 3×10²⁰ | +0.059 | +92 | +108 | +96 | +105 | +90 | 5.91×10¹⁸ |
| 300 | 10²¹ | +0.173 | +6 | +46 | +29 | +39 | +18 | 1.64×10¹⁹ |
| 600 | 10¹⁷ | −0.406 | +825 | +854 | +834 | +848 | +828 | 1.90×10¹⁵ |
| 600 | 3×10¹⁷ | −0.349 | +731 | +759 | +740 | +753 | +733 | 5.69×10¹⁵ |
| 600 | 10¹⁸ | −0.287 | +627 | +655 | +636 | +650 | +630 | 1.90×10¹⁶ |
| 600 | 3×10¹⁸ | −0.230 | +532 | +561 | +541 | +555 | +535 | 5.68×10¹⁶ |
| 600 | 10¹⁹ | −0.167 | +428 | +457 | +438 | +451 | +431 | 1.89×10¹⁷ |
| 600 | 3×10¹⁹ | −0.108 | +333 | +362 | +343 | +357 | +337 | 5.66×10¹⁷ |
| 600 | 10²⁰ | −0.040 | +229 | +259 | +241 | +254 | +233 | 1.86×10¹⁸ |
| 600 | 3×10²⁰ | +0.036 | +132 | +168 | +150 | +161 | +141 | 5.36×10¹⁸ |
| 600 | 10²¹ | +0.164 | +20 | +78 | +60 | +70 | +55 | 1.52×10¹⁹ |
| 900 | 10¹⁷ | −0.647 | +847 | +887 | +875 | +880 | +862 | 1.69×10¹⁵ |
| 900 | 3×10¹⁷ | −0.562 | +753 | +792 | +780 | +786 | +767 | 5.07×10¹⁵ |
| 900 | 10¹⁸ | −0.468 | +649 | +689 | +677 | +682 | +663 | 1.69×10¹⁶ |
| 900 | 3×10¹⁸ | −0.383 | +554 | +594 | +582 | +587 | +568 | 5.07×10¹⁶ |
| 900 | 10¹⁹ | −0.289 | +450 | +490 | +478 | +483 | +465 | 1.69×10¹⁷ |
| 900 | 3×10¹⁹ | −0.202 | +355 | +396 | +384 | +389 | +370 | 5.05×10¹⁷ |
| 900 | 10²⁰ | −0.103 | +250 | +292 | +281 | +285 | +267 | 1.66×10¹⁸ |
| 900 | 3×10²⁰ | −0.002 | +152 | +198 | +190 | +191 | +173 | 4.78×10¹⁸ |
| 900 | 10²¹ | +0.150 | +36 | +95 | +102 | +88 | +76 | 1.36×10¹⁹ |

With four different tenths of the k-points left out of the fit, the mean S at 300 K and 10¹⁹ holes per cm³ is +388.4, +388.5, +388.5 and +388.4.

With electrons, BoltzTraP2's sums give the following, with S in μV/K:

| T (K) | Net doping per cm³ | Fermi level into the band (eV) | S xx | S yy | S zz | Mean S | Mean S in the second model | σ/τ (S/(m s)) |
| --- | --- | --- | --- | --- | --- | --- | --- | --- |
| 300 | 10¹⁷ | −0.161 | −777 | −720 | −719 | −731 | −682 | 2.43×10¹⁵ |
| 300 | 3×10¹⁷ | −0.132 | −682 | −626 | −624 | −636 | −587 | 7.30×10¹⁵ |
| 300 | 10¹⁸ | −0.101 | −578 | −522 | −521 | −533 | −484 | 2.43×10¹⁶ |
| 300 | 3×10¹⁸ | −0.072 | −484 | −428 | −426 | −438 | −389 | 7.28×10¹⁶ |
| 300 | 10¹⁹ | −0.040 | −381 | −325 | −324 | −336 | −287 | 2.42×10¹⁷ |
| 300 | 3×10¹⁹ | −0.007 | −288 | −234 | −232 | −244 | −195 | 7.15×10¹⁷ |
| 300 | 10²⁰ | +0.037 | −193 | −141 | −138 | −152 | −101 | 2.26×10¹⁸ |
| 300 | 3×10²⁰ | +0.095 | −124 | −79 | −68 | −86 | −28 | 5.76×10¹⁸ |
| 300 | 10²¹ | +0.181 | −77 | −44 | −30 | −48 | +21 | 1.22×10¹⁹ |
| 600 | 10¹⁷ | −0.382 | −884 | −818 | −813 | −830 | −762 | 1.79×10¹⁵ |
| 600 | 3×10¹⁷ | −0.325 | −789 | −723 | −719 | −736 | −667 | 5.37×10¹⁵ |
| 600 | 10¹⁸ | −0.263 | −685 | −620 | −615 | −632 | −564 | 1.79×10¹⁶ |
| 600 | 3×10¹⁸ | −0.206 | −591 | −525 | −521 | −537 | −469 | 5.36×10¹⁶ |
| 600 | 10¹⁹ | −0.143 | −487 | −422 | −417 | −434 | −366 | 1.78×10¹⁷ |
| 600 | 3×10¹⁹ | −0.084 | −394 | −329 | −324 | −341 | −272 | 5.26×10¹⁷ |
| 600 | 10²⁰ | −0.016 | −294 | −231 | −226 | −243 | −172 | 1.67×10¹⁸ |
| 600 | 3×10²⁰ | +0.057 | −209 | −151 | −147 | −163 | −87 | 4.45×10¹⁸ |
| 600 | 10²¹ | +0.157 | −128 | −80 | −89 | −98 | −20 | 1.09×10¹⁹ |
| 900 | 10¹⁷ | −0.635 | −940 | −879 | −882 | −896 | −820 | 1.32×10¹⁵ |
| 900 | 3×10¹⁷ | −0.550 | −846 | −784 | −787 | −801 | −726 | 3.97×10¹⁵ |
| 900 | 10¹⁸ | −0.457 | −742 | −680 | −683 | −697 | −622 | 1.32×10¹⁶ |
| 900 | 3×10¹⁸ | −0.371 | −647 | −586 | −589 | −603 | −527 | 3.96×10¹⁶ |
| 900 | 10¹⁹ | −0.278 | −544 | −482 | −485 | −499 | −424 | 1.32×10¹⁷ |
| 900 | 3×10¹⁹ | −0.191 | −449 | −388 | −391 | −405 | −330 | 3.91×10¹⁷ |
| 900 | 10²⁰ | −0.094 | −347 | −287 | −291 | −305 | −229 | 1.27×10¹⁸ |
| 900 | 3×10²⁰ | +0.001 | −257 | −199 | −205 | −218 | −141 | 3.52×10¹⁸ |
| 900 | 10²¹ | +0.124 | −163 | −112 | −125 | −136 | −63 | 9.55×10¹⁸ |

With four different tenths of the k-points left out of the fit, the mean S at 300 K and 10¹⁹ electrons per cm³ is −334.5, −335.9, −335.0 and −334.5.

### Limits

The error bar on a Seebeck coefficient from the bands alone is its largest change when a tenth of the k-points is left out of the fit. That covers the sampling alone, and not the functional or the model. Along (−0.01, 0.01, 1.00) the holes' mass is over 3, so their motion that way would be by hopping, and band transport's values along it aren't to be believed. Spin–orbit coupling is left out of S35, though heavy elements make up much of a band edge in the run that relaxed the cell, so that side's mass is uncertain. No power factor is given. It would need the static permittivity and the elastic constants of this cell from DFT. The bands are taken as rigid, and as they are at 0 K. Whether the crystal can be doped so far, or survives these temperatures, isn't decided here.
